# Simulated properties of SrEuCdSe3O9, polymorph S790

The nominal charges in SrEuCdSe3O9 are Sr +2, Eu +2, Cd +2, Se +4 and O -2. A structure search gave the polymorphs and their orderings their names. “The learned potential” is the interatomic potential of that search. Our DFT code, like VASP, is a plane-wave DFT code. r²SCAN+EpsX is a hybrid whose share of exact exchange is set by the crystal's calculated ε∞. These logs supplement a report on the compound, whose other calculations supply the inputs that aren't derived here.

S790, an ordered state, as relaxed in r²SCAN+rVV10 with no U, in fractional coordinates:
P1; a 6.499, b 10.238, c 13.836, α 83.9, β 81.3, γ 73.7
Sr 0.184 0.466 0.860
Sr 0.804 0.200 0.477
Sr 0.788 0.192 0.983
Sr 0.790 0.861 0.314
Eu 0.806 0.865 0.808
Eu 0.190 0.797 0.530
Eu 0.195 0.135 0.194
Eu 0.803 0.530 0.146
Cd 0.213 0.127 0.682
Cd 0.768 0.535 0.658
Cd 0.219 0.466 0.349
Cd 0.210 0.799 0.017
Se 0.659 0.231 0.734
Se 0.344 0.095 0.928
Se 0.643 0.883 0.583
Se 0.348 0.780 0.756
Se 0.640 0.554 0.919
Se 0.323 0.432 0.598
Se 0.648 0.220 0.250
Se 0.343 0.117 0.423
Se 0.658 0.894 0.069
Se 0.346 0.765 0.263
Se 0.659 0.564 0.412
Se 0.342 0.449 0.090
O 0.195 0.197 0.842
O 0.108 0.441 0.688
O 0.794 0.621 0.826
O 0.774 0.461 0.505
O 0.624 0.385 0.783
O 0.369 0.270 0.562
O 0.151 0.906 0.704
O 0.189 0.049 0.515
O 0.876 0.228 0.647
O 0.772 0.115 0.821
O 0.588 0.003 0.669
O 0.396 0.934 0.890
O 0.214 0.536 0.504
O 0.186 0.719 0.849
O 0.806 0.945 0.492
O 0.841 0.756 0.635
O 0.595 0.724 0.453
O 0.399 0.658 0.672
O 0.148 0.248 0.374
O 0.183 0.388 0.185
O 0.875 0.573 0.323
O 0.841 0.433 0.970
O 0.808 0.281 0.156
O 0.382 0.329 0.007
O 0.196 0.865 0.176
O 0.155 0.086 0.026
O 0.849 0.098 0.301
O 0.591 0.342 0.334
O 0.612 0.044 0.124
O 0.387 0.002 0.335
O 0.145 0.579 0.041
O 0.154 0.761 0.360
O 0.871 0.908 0.980
O 0.786 0.776 0.151
O 0.580 0.673 0.005
O 0.396 0.602 0.228
Sr has 7 or 8 O at 2.46–2.84 Å; Eu has 8 O at 2.46–2.81 Å; Cd has 6 O at 2.23–2.61 Å; Se has 3 O at 1.69–1.73 Å.
By those neighbours, the Sr polyhedra share corners and edges with one another and form isolated groups and chains; the Eu polyhedra share edges with one another and form isolated groups; no two Cd share an anion; no two Se share an anion. All the bonds between cations and anions together form a three-dimensional network.

A calculation below may use another cell or other axes, or relax the structure again.

## Magnetism of SrEuCdSe3O9, polymorph S790

These runs look for the magnetic ground state. They fix a Hubbard U, try several fillings of the open shells, and go on to compare spin orders where there are any to compare.

Starting structure, polymorph S790 (state S776), as r²SCAN+rVV10 relaxed it
atoms  volume (Å³ an atom)
60     14.563

Our DFT code, linear response in r²SCAN+U, polymorph S790, in a first state, with U in = Eu 4.0 eV, cell repeated 1×1×1
Crystal: 60 atoms, lattice volume = 873.788 Å³
Eu (atom 56 and its equivalents): n₀ = 6.9936, χ₀ = -0.0182 eV⁻¹, χ = -0.0159 eV⁻¹, U = 8.187 eV
Eu (atom 57 and its equivalents): n₀ = 6.9929, χ₀ = -0.0201 eV⁻¹, χ = -0.0173 eV⁻¹, U = 8.037 eV
Eu (atom 58 and its equivalents): n₀ = 6.9945, χ₀ = -0.0182 eV⁻¹, χ = -0.0159 eV⁻¹, U = 7.814 eV
Eu (atom 59 and its equivalents): n₀ = 6.9961, χ₀ = -0.0146 eV⁻¹, χ = -0.0132 eV⁻¹, U = 7.139 eV

Mean energy of the shell's filled levels (eV), polymorph S790, and the U at which r²SCAN+U meets HSE06: U in + (HSE06 − at U in) / (at U in + 1 − at U in)
element  measured from                      HSE06  at U in  at U in + 1  U (eV)
Eu       the mean of the filled O p levels  6.217  5.312    4.869        1.95

Our DFT code, linear response in r²SCAN+U, polymorph S790, in the lowest state of an earlier search, with U in = Eu 1.95 eV, cell repeated 1×1×1
Crystal: 60 atoms, lattice volume = 873.788 Å³
Eu (atom 56 and its equivalents): n₀ = 6.9737, χ₀ = -0.0576 eV⁻¹, χ = -0.0382 eV⁻¹, U = 8.839 eV
Eu (atom 57 and its equivalents): n₀ = 6.9685, χ₀ = -0.0750 eV⁻¹, χ = -0.0459 eV⁻¹, U = 8.472 eV
Eu (atom 58 and its equivalents): n₀ = 6.9731, χ₀ = -0.0634 eV⁻¹, χ = -0.0411 eV⁻¹, U = 8.559 eV
Eu (atom 59 and its equivalents): n₀ = 6.9797, χ₀ = -0.0454 eV⁻¹, χ = -0.0328 eV⁻¹, U = 8.505 eV

Our DFT code, linear response in r²SCAN+U, polymorph S790, in the lowest state of an earlier search, with U in = Eu 8.59 eV, cell repeated 1×1×1
Crystal: 60 atoms, lattice volume = 873.788 Å³
Eu (atom 56 and its equivalents): n₀ = 7.0042, χ₀ = -0.0050 eV⁻¹, χ = -0.0049 eV⁻¹, U = 4.242 eV
Eu (atom 57 and its equivalents): n₀ = 7.0045, χ₀ = -0.0050 eV⁻¹, χ = -0.0049 eV⁻¹, U = 3.545 eV
Eu (atom 58 and its equivalents): n₀ = 7.0048, χ₀ = -0.0048 eV⁻¹, χ = -0.0047 eV⁻¹, U = 2.999 eV
Eu (atom 59 and its equivalents): n₀ = 7.0044, χ₀ = -0.0042 eV⁻¹, χ = -0.0042 eV⁻¹, U = 1.846 eV

Mean energy of the shell's filled levels (eV), polymorph S790, and the U at which r²SCAN+U meets HSE06: U in + (HSE06 − at U in) / (at U in + 1 − at U in)
element  measured from                      HSE06  at U in  at U in + 1  U (eV)
Eu       the mean of the filled O p levels  6.217  3.153    2.664        2.32

Our DFT code, linear response in r²SCAN+U, polymorph S790, in the lowest state of the search below, with U in = Eu 2.32 eV, cell repeated 1×1×1
Crystal: 60 atoms, lattice volume = 873.788 Å³
Eu (atom 56 and its equivalents): n₀ = 6.9790, χ₀ = -0.0446 eV⁻¹, χ = -0.0320 eV⁻¹, U = 8.845 eV
Eu (atom 57 and its equivalents): n₀ = 6.9753, χ₀ = -0.0562 eV⁻¹, χ = -0.0380 eV⁻¹, U = 8.527 eV
Eu (atom 58 and its equivalents): n₀ = 6.9790, χ₀ = -0.0481 eV⁻¹, χ = -0.0340 eV⁻¹, U = 8.569 eV
Eu (atom 59 and its equivalents): n₀ = 6.9842, χ₀ = -0.0351 eV⁻¹, χ = -0.0271 eV⁻¹, U = 8.388 eV

U by element, polymorph S790. The U used comes from the state before the last search, as the mean over that element's sites, and the last column is how far it moves when recalculated in that search's lowest state
element  U used (eV)  from              change (eV)
Eu       2.32         matched to HSE06  6.26
Eu's change is to a value by linear response, so it mixes two definitions of U

Occupation-matrix control in r²SCAN+U, polymorph S790, Eu with 7 electrons: 1 of 1 starts converged (its two orbital bases give 1 distinct high-spin filling), and the lowest 1 are listed
start                                              above lowest (eV an ion)  gap (eV)  moments (μB)
↑ x3 y3 z3 x(y2-z2) y(z2-x2) z(x2-y2) xyz, ↓ none  0.0000                    0.73      Eu |m| 6.74 to 6.78

Our DFT code, U-ramping in r²SCAN+U, polymorph S790 (some columns)
ramp step   1: up U = 0.0000 eV  F+E_penalty+E_count = -168628.63826733 eV  (n_scf = 45, accepted)
ramp step   2: up U = 0.2500 eV  F+E_penalty+E_count = -168628.57346561 eV  (n_scf = 14, accepted)
ramp step   3: up U = 0.5000 eV  F+E_penalty+E_count = -168628.51367665 eV  (n_scf = 13, accepted)
ramp step   4: up U = 1.0000 eV  F+E_penalty+E_count = -168628.40761428 eV  (n_scf = 14, accepted)
ramp step   5: up U = 1.5000 eV  F+E_penalty+E_count = -168628.31702964 eV  (n_scf = 13, accepted)
ramp step   6: up U = 2.2500 eV  F+E_penalty+E_count = -168628.20372292 eV  (n_scf = 13, accepted)
ramp step   7: up U = 2.3200 eV  F+E_penalty+E_count = -168628.19426406 eV  (n_scf = 10, accepted)

The routes to the ground state at that U, polymorph S790. Each is named for its start, which the run is free to leave. The fillings tried have the nominal charge's count of electrons, or one within an electron of it. Where none of them beat the state that the search began with, an element's lowest filling is that state's
route                          E (eV)         gap (eV)  moments (μB)
lowest of all                  -168628.19426  0.733     Eu +6.74,+6.77,+6.77,+6.78
each element's lowest filling  -168628.19426  0.732     Eu +6.74,+6.77,+6.77,+6.78
Our code's search              -168628.19426  0.732     Eu +6.74,+6.77,+6.77,+6.78
U-ramping                      -168628.19426  0.733     Eu +6.74,+6.77,+6.77,+6.78

The state that goes on, after relaxation of the cell and atoms in r²SCAN+U+D4, polymorph S790
state      atoms  volume (Å³ an atom)  space group  E (eV)         gap (eV)  moments (μB)
filling 1  60     14.756               P1           -168633.58186  1.095     Eu +6.75,+6.80,+6.80,+6.80

The primitive cell to which the supercells and wavevectors below refer, and its spins, polymorph S790
a =   6.5494   0.0107   0.0073  (Å; length 6.549)
b =   2.8377   9.8605   0.0036  (Å; length 10.261)
c =   1.9466   0.9131  13.7179  (Å; length 13.885)
element  fractional position   moment (μB)
Eu       0.7823 0.1923 0.2326  +6.75
Eu       0.1910 0.1349 0.4440  +6.79
Eu       0.8085 0.8671 0.0573  +6.80
Eu       0.8061 0.5352 0.3969  +6.80

Collinear spin orders in r²SCAN+U, polymorph S790: the lowest 14 of 33, each against parallel spins in its own supercell (rows of the matrix on the primitive cell)
supercell    spins     above parallel (meV a primitive cell)  gap (eV)
100/010/002  uuuudddd  0.007                                  1.10
100/011/002  uuuudddd  0.261                                  1.10
100/011/002  uududdud  0.293                                  1.10
100/010/001  uudu      0.375                                  1.10
100/011/002  uudddduu  0.604                                  1.10
110/020/001  uduududd  0.641                                  1.10
101/010/002  uduududd  0.673                                  1.10
200/010/001  uduududd  0.675                                  1.10
110/020/001  uudddduu  0.758                                  1.10
110/020/001  udduduud  0.776                                  1.10
200/010/001  udduduud  0.818                                  1.10
101/010/002  udduduud  0.818                                  1.10
100/011/002  udddduuu  0.829                                  1.10
100/010/001  uuud      0.846                                  1.10

The order that is called the lowest from here on, polymorph S790
uuuu in 100/010/001

Heisenberg fit, E = −Σ J s·s′ over pairs of unit spins within 9.5 Å, polymorph S790: 33 orders, rms energy 0.902 meV, rms miss of an order that is left out 0.023 meV
pair   distance (Å)  pairs a cell  J (meV)         error (meV)
Eu–Eu  4.14–4.22     2             0.165           0.002
Eu–Eu  4.28–4.28     1             0.042           0.003
Eu–Eu  4.43–4.43     1             0.052           0.003
Eu–Eu  4.65–4.66     1             0.110           0.003
Eu–Eu  5.53–5.53     1             0.072           0.003
Eu–Eu  6.39–6.44     2             0.037           0.002
Eu–Eu  6.55–6.59     6             0.019           0.001
Eu–Eu  6.84–6.86     2             0.014           0.002
Eu–Eu  7.14–7.14     1             0.014           0.002
Eu–Eu  7.30–7.39     2             -0.001          0.002
Eu–Eu  8.34–8.42     2             0.006           0.002
Eu–Eu  8.47–8.47     1             0.002           0.002
Eu–Eu  8.70–8.79     4             0.002           0.001
Eu–Eu  8.91–8.94     2             0.002           0.002
Eu–Eu  9.04–9.04     1             not determined
Eu–Eu  9.23–9.23     1             not determined

Classical Monte Carlo on the fitted couplings, without anisotropy, polymorph S790. Those that aren't determined keep the damped fit's own values. The order parameter m is the root of the spins' share in their strongest wavevector, and the other columns are the largest cell's. χ is from the net moment's mean square with nothing subtracted, so in a cell with a net moment it grows with the cell
T (K)  m, 512 spins  m, 960 spins  m, 3360 spins  C (k_B a spin)  χ (μB/T a spin)  net moment / saturation  wavevector
0.171  0.836         0.895         0.909          1.09            1.67e+05         0.909                    0 0 0
0.227  0.797         0.850         0.775          1.04            9.18e+04         0.775                    0 0 0
0.302  0.713         0.795         0.814          1.45            7.6e+04          0.813                    0 0 0
0.4    0.685         0.715         0.729          0.98            4.6e+04          0.729                    0 0 0
0.531  0.615         0.617         0.644          1.16            2.7e+04          0.642                    0 0 0
0.705  0.527         0.524         0.462          1.23            7.68e+03         0.374                    0 0 0
0.936  0.400         0.356         0.239          1.56            752              0.132                    0 0 0.167
1.24   0.248         0.192         0.117          0.89            80.2             0.049                    0 0 0.167
1.65   0.195         0.153         0.089          0.50            29.9             0.034                    0 0.1 0.5
2.04   0.182         0.138         0.080          0.33            15.2             0.027                    0 0 0.333

Peaks in that Monte Carlo, polymorph S790
spins  peak of m's variance (K)  maximum of smoothed C (K)  its height (k_B a spin)
512    0.31                      0.936                      1.38
960    0.42                      0.936                      1.60
3360   0.57                      0.872                      1.55
peak of m's variance for 8 sets of couplings drawn from the fit's errors, each cooled through half as many temperatures, 512 spins (K): 0.32, 0.13, 0.29, 0.54, 0.29, 0.3, 0.32, 0.3
their standard deviation (K): 0.11
m at the lowest temperature (0.0447 K), from the smallest cell to the largest: 0.962, 0.969, 0.970
the largest cell's strongest wavevector at the 36 temperatures below the peak: 0 0 0 at 36
its highest m there: 0.970

The lowest order after its own relaxation in r²SCAN+U+D4, polymorph S790
state         atoms  volume (Å³ an atom)  space group  E (eV)         gap (eV)  moments (μB)
lowest order  60     14.756               P1           -168633.58186  1.095     Eu +6.75,+6.80,+6.80,+6.80



Our DFT code, the lowest of the runs with spin–orbit coupling, polymorph S790. Fully relativistic potentials give this energy a zero of its own
Magnetization: |M| = 27.9012 μB,  M = (-3.4179, -12.7816, +24.5648) μB
E sigma→0 (E₀):  -168465.393191 eV
--- Hubbard shell moments (per corrected site; Tr N in electrons; μ in μ_B) ---
  shell 0 (Eu): Tr N=6.9833  μ_S=(-0.8474, -3.1684, +6.0892)  μ_L=(+0.0025, +0.0037, -0.0049)  μ=(-0.8449, -3.1646, +6.0843)
  shell 1 (Eu): Tr N=6.9857  μ_S=(-0.8478, -3.1707, +6.0936)  μ_L=(-0.0007, +0.0011, -0.0046)  μ=(-0.8486, -3.1696, +6.0890)
  shell 2 (Eu): Tr N=6.9868  μ_S=(-0.8480, -3.1712, +6.0945)  μ_L=(-0.0007, +0.0009, -0.0040)  μ=(-0.8486, -3.1703, +6.0905)
  shell 3 (Eu): Tr N=6.9901  μ_S=(-0.8488, -3.1742, +6.1002)  μ_L=(+0.0005, +0.0003, -0.0010)  μ=(-0.8483, -3.1739, +6.0992)

Our DFT code, high-frequency dielectric tensor by linear response in HSE06, polymorph S790, and the hybrid's share of exact exchange
  3.198   -0.066   -0.101
 -0.066    3.564    0.004
 -0.101    0.004    3.557
3 / trace = 3 / 10.319 = 0.291
Our DFT code warned that the k-mesh looks too coarse for this response.

On the structure relaxed in r2SCAN+EpsX+D4, polymorph S790 (60 atoms, P1, 14.493 Å³ an atom). The gaps are between the points of a coarse k-mesh, and so are upper limits
method and order              E (eV)         gap (eV)  net moment (μB)  moments (μB)
r2SCAN+EpsX+D4, lowest order  -168593.98621  3.949     28.0             Eu +6.81,+6.85,+6.85,+6.85
HSE06+D4, lowest order        -168375.81757  2.334     28.0             Eu +6.77,+6.82,+6.81,+6.81
before this relaxation a finer mesh gave this order a much smaller gap or none, so these gaps may come from the mesh

The lowest order's own cell after that relaxation, and its moments over 0.3 μB, polymorph S790
a =   6.4998  -0.0034  -0.0102  (Å; length 6.500)
b =   2.7951   9.8152   0.0091  (Å; length 10.205)
c =   1.8933   0.9236  13.6265  (Å; length 13.788)
element  fractional position   moment (μB)
Eu       0.7812 0.1928 0.2321  +6.81
Eu       0.1921 0.1350 0.4441  +6.85
Eu       0.8073 0.8665 0.0571  +6.85
Eu       0.8069 0.5351 0.3968  +6.85

### Limits

An order is the lowest only among the collinear ones that were tried, and on the one state of the open shells that they started from. Any temperature is for classical spins with fitted couplings. For an open f shell that isn't half filled, those leave out the shell's large anisotropy, and the temperature is no prediction.

## Thermal expansion and heat capacity of polymorph S790

The phonons here are calculated in the learned interatomic potential that was used for the structure search.

A harmonic crystal doesn't expand. A real one does because its frequencies change with strain, so that straining it can lower the phonons' free energy at the cost of some elastic energy. Two routes are taken. The first expands to first order about the static structure, which gives every direction. The second finds the least of the free energy over several volumes, which also gives the bulk modulus against temperature, but it keeps the static shape of the cell at each volume. Neither includes the change of frequency that the phonons' own amplitudes bring.

### Polymorph S790

The structure (P1, 60 atoms) was taken from DFT and relaxed again in the learned potential, since phonons need a structure at rest in the forces that are used. Its volume went from 14.524 to 14.622 Å³ per atom, a change of 0.7%, and the furthest that an atom moved within the cell was 0.129 Å. The conventional cell is then a = 6.531, b = 10.235 and c = 13.843 Å, with α = 84.1°, β = 81.7° and γ = 73.8°.

The force constants come from moving each of the 60 atoms of the primitive cell by ±0.02 Å along three axes, in a supercell of 480 atoms whose shortest repeat is 19.7 Å. On a mesh of 10×6×4 wave vectors, which avoids Γ, the frequencies reach 25.47 THz and average 9.81 THz. As interpolated, the lowest is imaginary, at 0.22i THz, and the 0.01% of the modes that are imaginary or under 0.1 THz are left out of every sum.

The softest interpolated modes were calculated again in supercells that hold their wave vectors, which are given in the conventional cell's reciprocal axes.

| q | Atoms in the supercell | Lowest mode as interpolated (THz) | Calculated directly (THz) |
| --- | --- | --- | --- |
| (−1/12, 1/12, 1/6) | 720 | 0.26i | 0.46 |
| (1/8, −1/8, −1/4) | 480 | 0.19i | 0.68 |

The mesh's modes are spread as follows, per atom of the crystal. Each mode is divided among the elements by their shares of its kinetic energy.

| Frequency (THz) | All | O | Se | Sr | Cd | Eu |
| --- | --- | --- | --- | --- | --- | --- |
| 0.00 to 0.85 | 0.0086 | 0.0016 | 0.0027 | 0.0010 | 0.0015 | 0.0018 |
| 0.85 to 1.70 | 0.0826 | 0.0162 | 0.0211 | 0.0092 | 0.0157 | 0.0205 |
| 1.70 to 2.55 | 0.2697 | 0.0454 | 0.0542 | 0.0295 | 0.0696 | 0.0710 |
| 2.55 to 3.40 | 0.2819 | 0.0568 | 0.0675 | 0.0491 | 0.0555 | 0.0531 |
| 3.40 to 4.25 | 0.2619 | 0.0824 | 0.0905 | 0.0423 | 0.0211 | 0.0257 |
| 4.25 to 5.09 | 0.2700 | 0.1021 | 0.1110 | 0.0276 | 0.0133 | 0.0159 |
| 5.09 to 5.94 | 0.2008 | 0.1118 | 0.0517 | 0.0218 | 0.0092 | 0.0064 |
| 5.94 to 6.79 | 0.1938 | 0.1615 | 0.0175 | 0.0072 | 0.0042 | 0.0033 |
| 6.79 to 7.64 | 0.1136 | 0.0933 | 0.0107 | 0.0044 | 0.0042 | 0.0010 |
| 7.64 to 8.49 | 0.1129 | 0.0890 | 0.0135 | 0.0061 | 0.0038 | 0.0004 |
| 8.49 to 9.34 | 0.0038 | 0.0034 | 0.0001 | 0.0001 | 0.0001 | 0.0000 |
| 11.04 to 11.89 | 0.1960 | 0.1795 | 0.0153 | 0.0004 | 0.0006 | 0.0002 |
| 11.89 to 12.74 | 0.1588 | 0.1452 | 0.0124 | 0.0005 | 0.0004 | 0.0002 |
| 12.74 to 13.59 | 0.0736 | 0.0652 | 0.0080 | 0.0002 | 0.0002 | 0.0001 |
| 13.59 to 14.43 | 0.1219 | 0.1009 | 0.0204 | 0.0003 | 0.0003 | 0.0001 |
| 14.43 to 15.28 | 0.0497 | 0.0421 | 0.0072 | 0.0001 | 0.0002 | 0.0001 |
| 20.38 to 21.23 | 0.0031 | 0.0025 | 0.0006 | 0.0000 | 0.0000 | 0.0000 |
| 21.23 to 22.08 | 0.1422 | 0.1156 | 0.0265 | 0.0000 | 0.0000 | 0.0000 |
| 22.08 to 22.93 | 0.1308 | 0.1069 | 0.0239 | 0.0000 | 0.0000 | 0.0000 |
| 22.93 to 23.77 | 0.0965 | 0.0802 | 0.0163 | 0.0000 | 0.0000 | 0.0000 |
| 23.77 to 24.62 | 0.1179 | 0.1027 | 0.0151 | 0.0000 | 0.0000 | 0.0000 |
| 24.62 to 25.47 | 0.1094 | 0.0955 | 0.0139 | 0.0000 | 0.0000 | 0.0000 |

#### Heat capacity and entropy

With x = hν/kT, a mode adds k·x²eˣ/(eˣ − 1)² to the heat capacity, k[x/(eˣ − 1) − ln(1 − e⁻ˣ)] to the entropy, and hν/2 + kT ln(1 − e⁻ˣ) to the free energy. These are averaged over the mesh, and given per atom. The mean square frequency is 154.28 THz², which corresponds to a Debye temperature of (h/k)·√(5⟨ν²⟩/3) = 770 K.

| T (K) | Free energy (meV) | Energy (meV) | Entropy (k) | Cv (k) | Cv (J/(g K)) |
| --- | --- | --- | --- | --- | --- |
| 0 | 60.86 | 60.86 | 0.0000 | 0.0000 | 0.0000 |
| 30 | 60.79 | 61.06 | 0.1039 | 0.2646 | 0.0450 |
| 40 | 60.66 | 61.37 | 0.2055 | 0.4513 | 0.0768 |
| 50 | 60.43 | 61.84 | 0.3260 | 0.6334 | 0.1078 |
| 75 | 59.38 | 63.63 | 0.6590 | 1.0164 | 0.1730 |
| 100 | 57.59 | 66.15 | 0.9924 | 1.3024 | 0.2216 |
| 125 | 55.11 | 69.20 | 1.3078 | 1.5245 | 0.2594 |
| 150 | 51.97 | 72.69 | 1.6023 | 1.7052 | 0.2902 |
| 200 | 43.90 | 80.67 | 2.1336 | 1.9875 | 0.3382 |
| 250 | 33.68 | 89.71 | 2.6008 | 2.1988 | 0.3742 |
| 300 | 21.56 | 99.55 | 3.0166 | 2.3591 | 0.4014 |
| 350 | 7.75 | 109.99 | 3.3898 | 2.4810 | 0.4222 |
| 400 | −7.60 | 120.89 | 3.7275 | 2.5742 | 0.4381 |
| 450 | −24.33 | 132.14 | 4.0350 | 2.6462 | 0.4503 |
| 500 | −42.33 | 143.67 | 4.3168 | 2.7024 | 0.4599 |
| 600 | −81.74 | 167.32 | 4.8171 | 2.7824 | 0.4735 |
| 700 | −125.16 | 191.54 | 5.2503 | 2.8348 | 0.4824 |
| 800 | −172.08 | 216.13 | 5.6313 | 2.8707 | 0.4885 |
| 900 | −222.10 | 240.99 | 5.9710 | 2.8963 | 0.4929 |
| 1000 | −274.89 | 266.03 | 6.2771 | 2.9150 | 0.4960 |

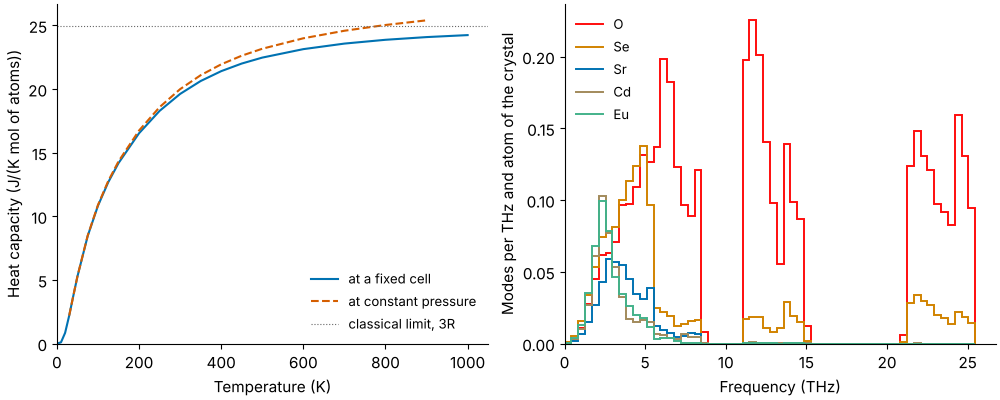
The lattice's heat capacity in S790 (left), and the density of the phonons from which it comes, divided among the elements by their shares of each mode's kinetic energy (right). The curve at constant pressure ends before the strain from warming passes 1.7% in the mean or 3% in one direction.

#### Stiffness

The cell was strained by ±0.6% in each of the six Voigt directions, with shears as engineering strains, and its atoms were relaxed each time. x, y and z are the Cartesian axes in which the conventional cell's unit vectors are a = (1.000, −0.002, −0.003), b = (0.281, 0.960, −0.002), c = (0.148, 0.065, 0.987). Stresses are in GPa, and positive in tension.

| Strain | xx | yy | zz | yz | xz | xy | Energy (meV/atom) | Largest shift (Å) |
| --- | --- | --- | --- | --- | --- | --- | --- | --- |
| +xx | 0.442 | 0.218 | 0.193 | 0.018 | 0.002 | −0.035 | 0.122 | 0.017 |
| −xx | −0.462 | −0.205 | −0.202 | −0.022 | −0.004 | 0.040 | 0.126 | 0.022 |
| +yy | 0.218 | 0.695 | 0.300 | −0.038 | 0.008 | 0.027 | 0.193 | 0.014 |
| −yy | −0.222 | −0.712 | −0.312 | 0.043 | −0.015 | −0.035 | 0.189 | 0.023 |
| +zz | 0.191 | 0.299 | 0.723 | 0.032 | 0.029 | −0.019 | 0.201 | 0.021 |
| −zz | −0.203 | −0.312 | −0.774 | −0.038 | −0.036 | 0.016 | 0.210 | 0.021 |
| +yz | 0.019 | −0.043 | 0.033 | 0.203 | 0.003 | −0.008 | 0.056 | 0.010 |
| −yz | −0.021 | 0.039 | −0.037 | −0.205 | −0.003 | 0.008 | 0.057 | 0.011 |
| +xz | 0.001 | 0.020 | 0.031 | 0.002 | 0.135 | −0.001 | 0.037 | 0.021 |
| −xz | −0.002 | −0.011 | −0.034 | −0.003 | −0.139 | 0.004 | 0.039 | 0.016 |
| +xy | −0.040 | 0.029 | −0.019 | −0.009 | −0.003 | 0.183 | 0.051 | 0.008 |
| −xy | 0.035 | −0.034 | 0.016 | 0.007 | 0.003 | −0.181 | 0.050 | 0.007 |

Each column of the stiffness is the difference between two such stresses over 0.012. So C₁₁ = (0.442 − (−0.462))/0.012 = 75.3 GPa. Making the matrix symmetric and giving it the relaxed structure's symmetry changes no entry by more than 0.7 GPa.

| C (GPa) | xx | yy | zz | yz | xz | xy |
| --- | --- | --- | --- | --- | --- | --- |
| xx | 75.3 | 36.0 | 32.9 | 3.4 | 0.3 | −6.3 |
| yy | 36.0 | 117.3 | 51.0 | −6.8 | 2.2 | 5.2 |
| zz | 32.9 | 51.0 | 124.7 | 5.8 | 5.4 | −2.9 |
| yz | 3.4 | −6.8 | 5.8 | 34.0 | 0.4 | −1.4 |
| xz | 0.3 | 2.2 | 5.4 | 0.4 | 22.8 | −0.4 |
| xy | −6.3 | 5.2 | −2.9 | −1.4 | −0.4 | 30.3 |

Its least eigenvalue is 22.4 GPa, so it resists every strain. Its inverse is the compliance S, and one over the sum of S's upper left nine entries is the static bulk modulus under even pressure, 56.7 GPa.

#### Grüneisen parameters

The force constants were calculated again in each of the twelve strained cells. A mode with eigenvector e and angular frequency ω then has γᵢ = −⟨e|∂D/∂εᵢ|e⟩/(2ω²) = −∂ln ω/∂εᵢ, where D is the dynamical matrix, and its volume parameter is the mean of γ along x, y and z. The optical modes at Γ are these. Modes within 0.005 THz share their mean. No separate long-range electric term is added to the phonons, so the splitting of longitudinal from transverse optical modes is missing at Γ and rough near it.

| Mode | THz | Mostly | γ xx | γ yy | γ zz | γ volume |
| --- | --- | --- | --- | --- | --- | --- |
| 4 | 1.32 | Eu 34% | 0.80 | 1.86 | 1.90 | 1.52 |
| 5 | 1.44 | Se 22% | 0.83 | 1.84 | 1.95 | 1.54 |
| 6 | 1.58 | Eu 28% | 2.38 | 1.31 | 0.86 | 1.52 |
| 7 | 1.65 | Se 27% | 2.41 | 1.47 | 1.31 | 1.73 |
| 8 | 1.76 | Eu 47% | −0.71 | 1.30 | 1.40 | 0.66 |
| 9 | 1.88 | Eu 29% | −0.92 | 1.14 | 0.18 | 0.13 |
| 10 | 1.93 | Cd 36% | 2.18 | 1.11 | 4.13 | 2.47 |
| 11 | 1.98 | Eu 38% | 0.57 | 2.32 | 2.04 | 1.65 |
| 12 | 2.05 | Cd 36% | 0.34 | 1.13 | 1.88 | 1.11 |
| 13 | 2.24 | O 24% | −1.48 | 2.45 | −0.50 | 0.15 |
| 14 | 2.26 | Cd 23% | −0.70 | 1.40 | 1.68 | 0.79 |
| 15 | 2.28 | Eu 26% | −0.06 | 3.26 | 0.12 | 1.11 |
| 16 | 2.33 | Cd 35% | 1.34 | 1.56 | 1.46 | 1.45 |
| 17 | 2.37 | Cd 42% | 0.98 | 2.12 | 0.63 | 1.24 |
| 18 | 2.39 | Cd 36% | 0.03 | 2.34 | 1.79 | 1.39 |
| 19 | 2.46 | Cd 47% | 2.56 | 1.21 | 3.63 | 2.47 |
| 20 | 2.47 | Cd 35% | 0.70 | 1.77 | 0.67 | 1.05 |
| 21 | 2.51 | Cd 23% | 0.22 | 2.29 | 1.51 | 1.34 |
| 22 | 2.52 | Cd 38% | 2.18 | 0.70 | 3.93 | 2.27 |
| 23 | 2.58 | Eu 49% | 2.00 | 1.96 | 1.99 | 1.98 |
| 24 | 2.69 | Eu 33% | 1.52 | 0.88 | 2.90 | 1.77 |
| 25 | 2.69 | Cd 35% | 1.24 | 1.37 | 1.48 | 1.36 |
| 26 | 2.71 | Cd 28% | 1.63 | 1.27 | 1.37 | 1.42 |
| 27 | 2.85 | Sr 27% | 1.91 | 1.77 | 1.72 | 1.80 |
| 28 | 2.87 | Eu 28% | 0.60 | 2.26 | 1.21 | 1.36 |
| 29 | 2.89 | Cd 35% | 0.04 | 1.16 | 1.26 | 0.82 |
| 30 | 2.94 | Sr 26% | 0.48 | 2.07 | 0.66 | 1.07 |
| 31 | 2.95 | Eu 28% | 1.32 | 1.61 | 1.33 | 1.42 |
| 32 | 3.02 | O 28% | 0.16 | 2.62 | 1.50 | 1.43 |
| 33 | 3.06 | Se 32% | 1.21 | 1.82 | 1.51 | 1.51 |
| 34 | 3.11 | Eu 30% | 1.46 | 1.54 | 0.92 | 1.30 |
| 35 | 3.25 | Cd 25% | 1.27 | 1.71 | 0.82 | 1.27 |
| 36 | 3.28 | Se 26% | 1.17 | 1.18 | 0.59 | 0.98 |
| 37 | 3.29 | Se 45% | 1.07 | 1.50 | 0.54 | 1.04 |
| 38 | 3.35 | Se 38% | 0.94 | 1.55 | 1.18 | 1.22 |
| 39 | 3.41 | Se 31% | 0.69 | 2.31 | 1.25 | 1.42 |
| 40 | 3.46 | O 35% | 2.55 | 1.92 | 2.52 | 2.33 |
| 41 | 3.51 | Se 31% | 1.04 | 1.50 | 0.87 | 1.14 |
| 42 | 3.57 | O 35% | 1.45 | 1.68 | 1.91 | 1.68 |
| 43 | 3.62 | O 36% | 1.91 | 1.18 | 0.81 | 1.30 |
| 44 | 3.69 | Se 36% | 0.96 | 1.67 | 0.50 | 1.04 |
| 45 | 3.73 | Se 35% | 1.41 | 2.14 | 1.07 | 1.54 |
| 46 | 3.78 | Se 39% | 0.93 | 1.62 | 0.90 | 1.15 |
| 47 | 3.82 | O 31% | 1.23 | 2.05 | 1.49 | 1.59 |
| 48 | 3.87 | Se 35% | 1.11 | 2.10 | 1.14 | 1.45 |
| 49 | 3.96 | O 35% | 0.76 | 2.00 | 0.07 | 0.94 |
| 50 | 3.98 | Se 32% | 1.37 | 1.44 | 1.70 | 1.50 |
| 51 | 4.06 | Se 37% | 1.40 | 2.89 | 1.36 | 1.88 |
| 52 | 4.11 | Se 39% | 1.20 | 1.43 | 1.41 | 1.35 |
| 53 | 4.16 | Se 42% | 1.38 | 1.24 | 1.39 | 1.34 |
| 54 | 4.17 | Se 45% | 1.21 | 2.13 | 1.00 | 1.45 |
| 55 | 4.19 | Se 35% | 1.57 | 1.73 | 0.72 | 1.34 |
| 56 | 4.27 | O 42% | 2.08 | 2.20 | 1.41 | 1.90 |
| 57 | 4.32 | Se 53% | 1.14 | 2.30 | 1.29 | 1.58 |
| 58 | 4.38 | Se 45% | 1.71 | 2.10 | 1.65 | 1.82 |
| 59 | 4.41 | Se 37% | 1.60 | 1.95 | 0.93 | 1.49 |
| 60 | 4.48 | Se 50% | 0.92 | 3.26 | 1.28 | 1.82 |
| 61 | 4.58 | Se 44% | 1.43 | 1.26 | 1.58 | 1.42 |
| 62 | 4.63 | O 38% | 1.47 | 2.04 | 1.70 | 1.74 |
| 63 | 4.70 | Se 39% | 1.36 | 2.39 | 1.69 | 1.81 |
| 64 | 4.73 | Se 41% | 1.46 | 2.20 | 1.90 | 1.85 |
| 65 | 4.76 | Se 48% | 1.97 | 1.73 | 1.45 | 1.72 |
| 66 | 4.79 | Se 41% | 1.55 | 1.87 | 1.70 | 1.71 |
| 67 | 4.89 | Se 44% | 1.64 | 1.72 | 0.93 | 1.43 |
| 68 | 4.93 | Se 39% | 1.67 | 1.72 | 1.23 | 1.54 |
| 69 | 4.96 | O 43% | 1.67 | 1.61 | 1.99 | 1.76 |
| 70 | 5.02 | Se 41% | 1.54 | 1.57 | 0.75 | 1.29 |
| 71 | 5.08 | Se 41% | 1.65 | 1.09 | 1.85 | 1.53 |
| 72 | 5.11 | Se 38% | 1.51 | 1.16 | 2.30 | 1.66 |
| 73 | 5.12 | Se 46% | 1.46 | 1.78 | 1.34 | 1.53 |
| 74 | 5.21 | Se 47% | 1.03 | 1.78 | 1.97 | 1.59 |
| 75 | 5.26 | O 40% | 1.79 | 1.14 | 0.91 | 1.28 |
| 76 | 5.34 | O 46% | 1.42 | 1.48 | 1.96 | 1.62 |
| 77 | 5.42 | O 61% | 1.11 | 1.96 | 1.91 | 1.66 |
| 78 | 5.45 | O 63% | 1.40 | 1.90 | 1.96 | 1.75 |
| 79 | 5.59 | O 65% | 1.05 | 2.04 | 1.81 | 1.63 |
| 80 | 5.71 | O 79% | 2.05 | 2.04 | 1.88 | 1.99 |
| 81 | 5.77 | O 85% | 1.04 | 2.27 | 2.25 | 1.85 |
| 82 | 5.82 | O 83% | 1.33 | 1.99 | 1.28 | 1.53 |
| 83 | 5.94 | O 79% | 1.81 | 2.22 | 1.00 | 1.68 |
| 84 | 5.96 | O 85% | 1.43 | 2.22 | 0.94 | 1.53 |
| 85 | 5.99 | O 81% | 0.70 | 1.81 | 1.49 | 1.33 |
| 86 | 6.06 | O 83% | 1.20 | 1.54 | 1.39 | 1.38 |
| 87 | 6.14 | O 88% | 1.87 | 1.97 | 1.01 | 1.62 |
| 88 | 6.24 | O 89% | 2.01 | 1.77 | 0.88 | 1.56 |
| 89 | 6.37 | O 86% | 1.61 | 1.70 | 1.71 | 1.68 |
| 90 | 6.40 | O 85% | 1.56 | 1.96 | 1.78 | 1.76 |
| 91 | 6.48 | O 88% | 1.70 | 1.83 | 1.21 | 1.58 |
| 92 | 6.57 | O 86% | 1.47 | 1.96 | 1.82 | 1.75 |
| 93 | 6.75 | O 83% | 1.45 | 1.71 | 1.11 | 1.42 |
| 94 | 6.80 | O 82% | 1.45 | 1.31 | 1.06 | 1.28 |
| 95 | 6.91 | O 84% | 1.27 | 1.59 | 1.36 | 1.41 |
| 96 | 7.02 | O 85% | 1.52 | 1.04 | 1.07 | 1.21 |
| 97 | 7.12 | O 85% | 1.73 | 1.43 | 1.22 | 1.46 |
| 98 | 7.36 | O 85% | 1.82 | 1.67 | 1.41 | 1.63 |
| 99 | 7.38 | O 88% | 1.81 | 1.46 | 1.43 | 1.57 |
| 100 | 7.40 | O 77% | 1.75 | 0.86 | 1.01 | 1.21 |
| 101 | 7.52 | O 83% | 1.86 | 1.20 | 1.04 | 1.37 |
| 102 | 7.76 | O 83% | 1.49 | 0.98 | 0.89 | 1.12 |
| 103 | 7.84 | O 85% | 1.60 | 1.05 | 0.88 | 1.18 |
| 104 | 7.93 | O 78% | 1.20 | 0.50 | 1.12 | 0.94 |
| 105 | 7.99 | O 74% | 1.14 | 0.40 | 1.05 | 0.86 |
| 106 | 8.00 | O 72% | 1.21 | 0.47 | 1.08 | 0.92 |
| 107 | 8.15 | O 66% | 1.08 | 0.33 | 1.21 | 0.87 |
| 108 | 8.17 | O 89% | 1.51 | 0.84 | 0.53 | 0.96 |
| 109 | 11.12 | O 91% | 0.50 | 0.55 | 0.73 | 0.60 |
| 110 | 11.25 | O 92% | 0.39 | 0.69 | 0.63 | 0.57 |
| 111 | 11.32 | O 90% | 0.50 | 0.72 | 0.49 | 0.57 |
| 112 | 11.39 | O 93% | 0.54 | 0.57 | 0.75 | 0.62 |
| 113 | 11.42 | O 93% | 0.44 | 0.71 | 0.68 | 0.61 |
| 114 | 11.47 | O 93% | 0.53 | 0.68 | 0.86 | 0.69 |
| 115 | 11.60 | O 91% | 0.28 | 0.98 | 0.47 | 0.58 |
| 116 | 11.63 | O 92% | 0.60 | 0.90 | 0.67 | 0.72 |
| 117 | 11.71 | O 92% | 0.54 | 0.54 | 1.05 | 0.71 |
| 118 | 11.73 | O 92% | 0.46 | 0.67 | 0.97 | 0.70 |
| 119 | 11.85 | O 91% | 0.36 | 0.48 | 0.67 | 0.50 |
| 120 | 11.89 | O 92% | 0.42 | 0.69 | 0.99 | 0.70 |
| 121 | 11.94 | O 91% | 0.34 | 0.61 | 0.77 | 0.57 |
| 122 | 12.04 | O 90% | 0.41 | 0.78 | 0.54 | 0.58 |
| 123 | 12.11 | O 91% | 0.45 | 0.63 | 0.60 | 0.56 |
| 124 | 12.22 | O 91% | 0.45 | 0.66 | 0.68 | 0.59 |
| 125 | 12.26 | O 90% | 0.50 | 0.60 | 0.70 | 0.60 |
| 126 | 12.31 | O 91% | 0.43 | 0.85 | 0.52 | 0.60 |
| 127 | 12.35 | O 93% | 0.52 | 0.63 | 0.64 | 0.60 |
| 128 | 12.56 | O 92% | 0.46 | 0.77 | 0.71 | 0.65 |
| 129 | 12.63 | O 92% | 0.47 | 0.68 | 0.83 | 0.66 |
| 130 | 12.80 | O 93% | 0.46 | 0.69 | 0.62 | 0.59 |
| 131 | 12.84 | O 90% | 0.45 | 0.65 | 0.60 | 0.57 |
| 132 | 12.93 | O 91% | 0.36 | 0.76 | 0.54 | 0.55 |
| 133 | 13.21 | O 82% | 0.41 | 0.60 | 0.59 | 0.53 |
| 134 | 13.49 | O 81% | 0.48 | 0.37 | 0.74 | 0.53 |
| 135 | 13.53 | O 84% | 0.48 | 0.27 | 0.73 | 0.49 |
| 136 | 13.75 | O 84% | 0.56 | 0.35 | 0.73 | 0.55 |
| 137 | 13.82 | O 78% | 0.30 | 0.40 | 0.40 | 0.36 |
| 138 | 13.85 | O 80% | 0.30 | 0.33 | 0.37 | 0.33 |
| 139 | 13.92 | O 80% | 0.34 | 0.31 | 0.33 | 0.33 |
| 140 | 14.00 | O 84% | 0.50 | 0.45 | 0.73 | 0.56 |
| 141 | 14.14 | O 86% | 0.38 | 0.18 | 0.77 | 0.44 |
| 142 | 14.48 | O 84% | 0.31 | 0.51 | 0.22 | 0.35 |
| 143 | 14.55 | O 84% | 0.36 | 0.47 | 0.23 | 0.35 |
| 144 | 14.85 | O 87% | 0.38 | 0.51 | 0.50 | 0.46 |
| 145 | 21.26 | O 81% | 0.32 | 0.27 | 0.55 | 0.38 |
| 146 | 21.33 | O 81% | 0.12 | 0.32 | 0.56 | 0.33 |
| 147 | 21.47 | O 81% | 0.30 | 0.28 | 0.57 | 0.38 |
| 148 | 21.53 | O 81% | 0.35 | 0.26 | 0.37 | 0.33 |
| 149 | 21.64 | O 82% | 0.17 | 0.30 | 0.40 | 0.29 |
| 150 | 21.72 | O 81% | 0.31 | 0.30 | 0.48 | 0.36 |
| 151 | 21.77 | O 81% | 0.22 | 0.32 | 0.50 | 0.35 |
| 152 | 21.94 | O 81% | 0.26 | 0.33 | 0.49 | 0.36 |
| 153 | 22.00 | O 82% | 0.04 | 0.44 | 0.39 | 0.29 |
| 154 | 22.11 | O 81% | 0.22 | 0.30 | 0.45 | 0.32 |
| 155 | 22.12 | O 81% | 0.20 | 0.24 | 0.38 | 0.28 |
| 156 | 22.34 | O 82% | 0.16 | 0.28 | 0.29 | 0.24 |
| 157 | 22.44 | O 82% | 0.05 | 0.30 | 0.32 | 0.22 |
| 158 | 22.56 | O 82% | 0.35 | 0.35 | 0.44 | 0.38 |
| 159 | 22.67 | O 82% | 0.23 | 0.31 | 0.33 | 0.29 |
| 160 | 22.75 | O 81% | 0.17 | 0.36 | 0.31 | 0.28 |
| 161 | 22.85 | O 82% | 0.28 | 0.34 | 0.48 | 0.37 |
| 162 | 23.00 | O 83% | 0.23 | 0.29 | 0.37 | 0.30 |
| 163 | 23.14 | O 83% | 0.24 | 0.36 | 0.47 | 0.36 |
| 164 | 23.57 | O 84% | 0.28 | 0.27 | 0.43 | 0.33 |
| 165 | 23.78 | O 83% | 0.14 | 0.29 | 0.41 | 0.28 |
| 166 | 23.85 | O 82% | 0.20 | 0.25 | 0.37 | 0.27 |
| 167 | 24.06 | O 87% | 0.18 | 0.23 | 0.37 | 0.26 |
| 168 | 24.11 | O 85% | 0.16 | 0.29 | 0.38 | 0.28 |
| 169 | 24.20 | O 88% | 0.17 | 0.26 | 0.34 | 0.26 |
| 170 | 24.24 | O 85% | 0.20 | 0.28 | 0.41 | 0.30 |
| 171 | 24.30 | O 88% | 0.16 | 0.26 | 0.40 | 0.27 |
| 172 | 24.37 | O 88% | 0.17 | 0.27 | 0.33 | 0.26 |
| 173 | 24.46 | O 87% | 0.14 | 0.26 | 0.36 | 0.26 |
| 174 | 24.58 | O 89% | 0.16 | 0.35 | 0.29 | 0.27 |
| 175 | 24.63 | O 89% | 0.16 | 0.30 | 0.37 | 0.28 |
| 176 | 24.74 | O 87% | 0.18 | 0.39 | 0.30 | 0.29 |
| 177 | 24.85 | O 88% | 0.21 | 0.30 | 0.52 | 0.34 |
| 178 | 25.02 | O 88% | 0.20 | 0.28 | 0.53 | 0.34 |
| 179 | 25.14 | O 87% | 0.19 | 0.28 | 0.49 | 0.32 |
| 180 | 25.19 | O 87% | 0.22 | 0.40 | 0.45 | 0.36 |

Over the whole mesh, with the branches numbered by frequency at each wave vector:

| Branch | Range (THz) | Mean γ | Its standard deviation | Heat capacity at 300 K (k) | Mostly |
| --- | --- | --- | --- | --- | --- |
| 1 | 0.22i to 1.40 | 1.41 | 1.71 | 0.981 | Se 30% |
| 2 | 0.32 to 1.59 | 1.36 | 0.86 | 0.997 | Se 28% |
| 3 | 0.54 to 1.67 | 1.42 | 0.74 | 0.996 | Se 25% |
| 4 | 0.96 to 1.76 | 1.28 | 0.69 | 0.995 | Eu 26% |
| 5 | 1.19 to 1.82 | 1.25 | 0.77 | 0.995 | Eu 27% |
| 6 | 1.37 to 1.85 | 1.23 | 0.66 | 0.994 | Eu 28% |
| 7 | 1.55 to 1.91 | 1.53 | 0.58 | 0.993 | Eu 27% |
| 8 | 1.69 to 1.96 | 1.63 | 0.57 | 0.993 | Eu 27% |
| 9 | 1.76 to 2.01 | 1.61 | 0.42 | 0.992 | Eu 27% |
| 10 | 1.89 to 2.08 | 1.63 | 0.35 | 0.992 | Eu 27% |
| 11 | 1.98 to 2.12 | 1.34 | 0.32 | 0.991 | Eu 26% |
| 12 | 2.03 to 2.18 | 1.38 | 0.40 | 0.991 | Cd 28% |
| 13 | 2.08 to 2.24 | 1.28 | 0.37 | 0.990 | Cd 28% |
| 14 | 2.13 to 2.29 | 1.29 | 0.34 | 0.990 | Cd 27% |
| 15 | 2.16 to 2.34 | 1.25 | 0.32 | 0.989 | Cd 28% |
| 16 | 2.21 to 2.37 | 1.32 | 0.28 | 0.989 | Eu 28% |
| 17 | 2.22 to 2.40 | 1.34 | 0.32 | 0.989 | Eu 27% |
| 18 | 2.28 to 2.47 | 1.35 | 0.33 | 0.988 | Eu 27% |
| 19 | 2.33 to 2.51 | 1.41 | 0.33 | 0.988 | Eu 27% |
| 20 | 2.39 to 2.54 | 1.39 | 0.30 | 0.987 | Cd 28% |
| 21 | 2.42 to 2.58 | 1.36 | 0.29 | 0.987 | Cd 27% |
| 22 | 2.45 to 2.62 | 1.43 | 0.29 | 0.986 | Cd 26% |
| 23 | 2.51 to 2.68 | 1.43 | 0.27 | 0.986 | Cd 26% |
| 24 | 2.56 to 2.70 | 1.44 | 0.26 | 0.985 | Cd 26% |
| 25 | 2.62 to 2.77 | 1.35 | 0.25 | 0.985 | Cd 23% |
| 26 | 2.66 to 2.82 | 1.40 | 0.22 | 0.984 | Se 22% |
| 27 | 2.70 to 2.85 | 1.41 | 0.20 | 0.984 | Eu 23% |
| 28 | 2.74 to 2.89 | 1.38 | 0.21 | 0.983 | Se 23% |
| 29 | 2.80 to 2.92 | 1.34 | 0.25 | 0.983 | Se 23% |
| 30 | 2.85 to 2.96 | 1.31 | 0.23 | 0.982 | Se 23% |
| 31 | 2.90 to 3.02 | 1.34 | 0.23 | 0.982 | Se 23% |
| 32 | 2.94 to 3.06 | 1.32 | 0.22 | 0.981 | Se 24% |
| 33 | 2.99 to 3.12 | 1.31 | 0.21 | 0.980 | Se 25% |
| 34 | 3.05 to 3.19 | 1.30 | 0.19 | 0.980 | Se 26% |
| 35 | 3.10 to 3.23 | 1.32 | 0.21 | 0.979 | Se 27% |
| 36 | 3.15 to 3.27 | 1.36 | 0.19 | 0.978 | Se 27% |
| 37 | 3.21 to 3.35 | 1.31 | 0.20 | 0.977 | Se 27% |
| 38 | 3.27 to 3.42 | 1.35 | 0.17 | 0.977 | Se 28% |
| 39 | 3.33 to 3.46 | 1.35 | 0.19 | 0.976 | O 29% |
| 40 | 3.37 to 3.50 | 1.39 | 0.22 | 0.975 | O 29% |
| 41 | 3.42 to 3.54 | 1.27 | 0.18 | 0.974 | Se 30% |
| 42 | 3.48 to 3.59 | 1.29 | 0.20 | 0.974 | O 31% |
| 43 | 3.53 to 3.66 | 1.35 | 0.18 | 0.973 | Se 31% |
| 44 | 3.59 to 3.71 | 1.34 | 0.17 | 0.972 | Se 32% |
| 45 | 3.64 to 3.77 | 1.34 | 0.18 | 0.971 | Se 33% |
| 46 | 3.68 to 3.84 | 1.39 | 0.18 | 0.970 | Se 35% |
| 47 | 3.73 to 3.88 | 1.43 | 0.16 | 0.970 | Se 35% |
| 48 | 3.79 to 3.93 | 1.47 | 0.13 | 0.969 | Se 35% |
| 49 | 3.83 to 3.99 | 1.46 | 0.14 | 0.968 | Se 36% |
| 50 | 3.89 to 4.02 | 1.48 | 0.15 | 0.967 | Se 37% |
| 51 | 3.96 to 4.09 | 1.46 | 0.17 | 0.966 | Se 37% |
| 52 | 4.00 to 4.16 | 1.46 | 0.15 | 0.965 | Se 39% |
| 53 | 4.06 to 4.20 | 1.51 | 0.16 | 0.964 | Se 40% |
| 54 | 4.15 to 4.27 | 1.55 | 0.13 | 0.963 | Se 40% |
| 55 | 4.20 to 4.32 | 1.52 | 0.14 | 0.962 | Se 40% |
| 56 | 4.24 to 4.37 | 1.59 | 0.15 | 0.961 | Se 41% |
| 57 | 4.30 to 4.43 | 1.61 | 0.13 | 0.960 | Se 41% |
| 58 | 4.34 to 4.48 | 1.62 | 0.15 | 0.959 | Se 42% |
| 59 | 4.41 to 4.56 | 1.63 | 0.13 | 0.958 | Se 42% |
| 60 | 4.47 to 4.62 | 1.67 | 0.14 | 0.957 | Se 41% |
| 61 | 4.52 to 4.65 | 1.65 | 0.14 | 0.956 | Se 42% |
| 62 | 4.57 to 4.72 | 1.68 | 0.13 | 0.955 | Se 41% |
| 63 | 4.63 to 4.77 | 1.75 | 0.15 | 0.954 | Se 41% |
| 64 | 4.69 to 4.82 | 1.64 | 0.14 | 0.953 | Se 42% |
| 65 | 4.74 to 4.87 | 1.63 | 0.14 | 0.952 | Se 42% |
| 66 | 4.79 to 4.91 | 1.64 | 0.12 | 0.951 | Se 41% |
| 67 | 4.85 to 4.95 | 1.65 | 0.13 | 0.951 | O 41% |
| 68 | 4.89 to 4.98 | 1.60 | 0.15 | 0.950 | Se 41% |
| 69 | 4.93 to 5.04 | 1.61 | 0.17 | 0.949 | Se 41% |
| 70 | 4.99 to 5.09 | 1.60 | 0.14 | 0.948 | Se 42% |
| 71 | 5.03 to 5.14 | 1.58 | 0.14 | 0.946 | Se 42% |
| 72 | 5.08 to 5.20 | 1.53 | 0.13 | 0.946 | Se 40% |
| 73 | 5.12 to 5.25 | 1.53 | 0.13 | 0.945 | O 39% |
| 74 | 5.17 to 5.32 | 1.49 | 0.15 | 0.944 | O 41% |
| 75 | 5.25 to 5.37 | 1.45 | 0.12 | 0.942 | O 45% |
| 76 | 5.33 to 5.42 | 1.46 | 0.12 | 0.941 | O 45% |
| 77 | 5.37 to 5.47 | 1.50 | 0.10 | 0.939 | O 49% |
| 78 | 5.45 to 5.55 | 1.51 | 0.13 | 0.938 | O 53% |
| 79 | 5.50 to 5.67 | 1.53 | 0.15 | 0.936 | O 69% |
| 80 | 5.63 to 5.77 | 1.57 | 0.16 | 0.934 | O 76% |
| 81 | 5.72 to 5.86 | 1.66 | 0.14 | 0.932 | O 76% |
| 82 | 5.80 to 5.95 | 1.68 | 0.12 | 0.930 | O 78% |
| 83 | 5.86 to 6.00 | 1.65 | 0.12 | 0.928 | O 79% |
| 84 | 5.97 to 6.07 | 1.53 | 0.14 | 0.926 | O 81% |
| 85 | 6.00 to 6.17 | 1.63 | 0.10 | 0.925 | O 82% |
| 86 | 6.05 to 6.19 | 1.60 | 0.12 | 0.923 | O 83% |
| 87 | 6.11 to 6.26 | 1.61 | 0.09 | 0.922 | O 83% |
| 88 | 6.21 to 6.35 | 1.58 | 0.13 | 0.920 | O 85% |
| 89 | 6.28 to 6.44 | 1.61 | 0.09 | 0.918 | O 85% |
| 90 | 6.39 to 6.52 | 1.59 | 0.07 | 0.916 | O 83% |
| 91 | 6.46 to 6.60 | 1.63 | 0.08 | 0.914 | O 84% |
| 92 | 6.56 to 6.69 | 1.65 | 0.06 | 0.912 | O 85% |
| 93 | 6.61 to 6.75 | 1.58 | 0.13 | 0.910 | O 84% |
| 94 | 6.68 to 6.83 | 1.47 | 0.09 | 0.908 | O 83% |
| 95 | 6.73 to 6.92 | 1.49 | 0.08 | 0.906 | O 84% |
| 96 | 6.80 to 7.05 | 1.41 | 0.07 | 0.904 | O 85% |
| 97 | 6.88 to 7.13 | 1.40 | 0.07 | 0.902 | O 85% |
| 98 | 6.99 to 7.33 | 1.40 | 0.11 | 0.898 | O 85% |
| 99 | 7.20 to 7.39 | 1.37 | 0.08 | 0.894 | O 81% |
| 100 | 7.34 to 7.51 | 1.27 | 0.06 | 0.891 | O 78% |
| 101 | 7.53 to 7.60 | 1.29 | 0.07 | 0.886 | O 76% |
| 102 | 7.77 to 7.85 | 0.94 | 0.07 | 0.879 | O 71% |
| 103 | 7.84 to 8.09 | 1.06 | 0.06 | 0.875 | O 81% |
| 104 | 7.89 to 8.18 | 0.99 | 0.06 | 0.873 | O 79% |
| 105 | 7.98 to 8.26 | 0.94 | 0.05 | 0.870 | O 78% |
| 106 | 8.02 to 8.32 | 1.01 | 0.06 | 0.869 | O 81% |
| 107 | 8.16 to 8.42 | 0.88 | 0.04 | 0.865 | O 76% |
| 108 | 8.18 to 8.63 | 0.96 | 0.03 | 0.862 | O 90% |
| 109 | 11.10 to 11.21 | 0.61 | 0.03 | 0.772 | O 92% |
| 110 | 11.21 to 11.26 | 0.56 | 0.01 | 0.769 | O 91% |
| 111 | 11.26 to 11.38 | 0.58 | 0.02 | 0.766 | O 91% |
| 112 | 11.31 to 11.41 | 0.62 | 0.03 | 0.764 | O 92% |
| 113 | 11.38 to 11.46 | 0.62 | 0.03 | 0.763 | O 92% |
| 114 | 11.42 to 11.51 | 0.61 | 0.03 | 0.761 | O 92% |
| 115 | 11.47 to 11.61 | 0.64 | 0.03 | 0.759 | O 91% |
| 116 | 11.62 to 11.69 | 0.64 | 0.03 | 0.755 | O 92% |
| 117 | 11.67 to 11.75 | 0.69 | 0.03 | 0.753 | O 92% |
| 118 | 11.73 to 11.81 | 0.66 | 0.07 | 0.751 | O 92% |
| 119 | 11.79 to 11.86 | 0.61 | 0.07 | 0.748 | O 92% |
| 120 | 11.85 to 11.91 | 0.62 | 0.04 | 0.747 | O 91% |
| 121 | 11.91 to 12.00 | 0.59 | 0.03 | 0.744 | O 91% |
| 122 | 11.96 to 12.10 | 0.57 | 0.03 | 0.741 | O 90% |
| 123 | 12.01 to 12.15 | 0.55 | 0.03 | 0.739 | O 91% |
| 124 | 12.14 to 12.22 | 0.60 | 0.04 | 0.736 | O 91% |
| 125 | 12.19 to 12.30 | 0.59 | 0.02 | 0.734 | O 91% |
| 126 | 12.27 to 12.36 | 0.57 | 0.04 | 0.731 | O 91% |
| 127 | 12.36 to 12.48 | 0.59 | 0.05 | 0.728 | O 92% |
| 128 | 12.44 to 12.60 | 0.63 | 0.04 | 0.724 | O 92% |
| 129 | 12.53 to 12.76 | 0.68 | 0.05 | 0.719 | O 93% |
| 130 | 12.66 to 12.82 | 0.64 | 0.03 | 0.715 | O 93% |
| 131 | 12.76 to 12.90 | 0.58 | 0.02 | 0.712 | O 92% |
| 132 | 12.88 to 13.06 | 0.54 | 0.02 | 0.708 | O 92% |
| 133 | 13.21 to 13.42 | 0.55 | 0.00 | 0.694 | O 83% |
| 134 | 13.46 to 13.66 | 0.52 | 0.01 | 0.685 | O 84% |
| 135 | 13.54 to 13.77 | 0.55 | 0.02 | 0.681 | O 83% |
| 136 | 13.70 to 13.94 | 0.53 | 0.02 | 0.677 | O 83% |
| 137 | 13.82 to 14.01 | 0.41 | 0.08 | 0.672 | O 81% |
| 138 | 13.86 to 14.15 | 0.39 | 0.06 | 0.670 | O 81% |
| 139 | 13.91 to 14.21 | 0.40 | 0.04 | 0.667 | O 82% |
| 140 | 14.00 to 14.38 | 0.44 | 0.07 | 0.663 | O 83% |
| 141 | 14.14 to 14.53 | 0.41 | 0.06 | 0.657 | O 84% |
| 142 | 14.40 to 14.67 | 0.38 | 0.05 | 0.650 | O 84% |
| 143 | 14.56 to 14.88 | 0.41 | 0.04 | 0.644 | O 85% |
| 144 | 14.74 to 15.12 | 0.43 | 0.02 | 0.638 | O 85% |
| 145 | 21.16 to 21.37 | 0.34 | 0.05 | 0.412 | O 81% |
| 146 | 21.27 to 21.46 | 0.38 | 0.04 | 0.409 | O 81% |
| 147 | 21.39 to 21.53 | 0.39 | 0.03 | 0.406 | O 81% |
| 148 | 21.50 to 21.63 | 0.36 | 0.03 | 0.403 | O 81% |
| 149 | 21.63 to 21.77 | 0.34 | 0.02 | 0.399 | O 81% |
| 150 | 21.72 to 21.85 | 0.33 | 0.01 | 0.396 | O 81% |
| 151 | 21.78 to 21.99 | 0.31 | 0.03 | 0.392 | O 81% |
| 152 | 21.94 to 22.05 | 0.29 | 0.03 | 0.390 | O 81% |
| 153 | 21.99 to 22.11 | 0.30 | 0.02 | 0.388 | O 81% |
| 154 | 22.07 to 22.20 | 0.30 | 0.02 | 0.386 | O 81% |
| 155 | 22.14 to 22.30 | 0.29 | 0.02 | 0.383 | O 82% |
| 156 | 22.25 to 22.47 | 0.29 | 0.02 | 0.379 | O 82% |
| 157 | 22.34 to 22.55 | 0.27 | 0.03 | 0.376 | O 82% |
| 158 | 22.47 to 22.69 | 0.31 | 0.03 | 0.372 | O 82% |
| 159 | 22.55 to 22.76 | 0.31 | 0.03 | 0.369 | O 82% |
| 160 | 22.71 to 22.91 | 0.32 | 0.02 | 0.365 | O 82% |
| 161 | 22.83 to 23.05 | 0.34 | 0.02 | 0.362 | O 82% |
| 162 | 22.93 to 23.21 | 0.33 | 0.03 | 0.359 | O 83% |
| 163 | 23.04 to 23.50 | 0.33 | 0.03 | 0.355 | O 83% |
| 164 | 23.08 to 23.69 | 0.31 | 0.02 | 0.349 | O 83% |
| 165 | 23.27 to 23.90 | 0.30 | 0.02 | 0.344 | O 83% |
| 166 | 23.34 to 23.98 | 0.27 | 0.03 | 0.341 | O 84% |
| 167 | 23.51 to 24.11 | 0.27 | 0.02 | 0.337 | O 84% |
| 168 | 23.67 to 24.18 | 0.30 | 0.03 | 0.333 | O 85% |
| 169 | 24.09 to 24.26 | 0.24 | 0.02 | 0.327 | O 88% |
| 170 | 24.21 to 24.37 | 0.26 | 0.02 | 0.323 | O 88% |
| 171 | 24.30 to 24.46 | 0.26 | 0.01 | 0.320 | O 88% |
| 172 | 24.37 to 24.59 | 0.27 | 0.01 | 0.318 | O 88% |
| 173 | 24.44 to 24.63 | 0.27 | 0.01 | 0.316 | O 88% |
| 174 | 24.55 to 24.70 | 0.27 | 0.01 | 0.314 | O 88% |
| 175 | 24.60 to 24.76 | 0.28 | 0.01 | 0.313 | O 88% |
| 176 | 24.74 to 24.87 | 0.30 | 0.01 | 0.309 | O 87% |
| 177 | 24.85 to 24.98 | 0.36 | 0.01 | 0.306 | O 87% |
| 178 | 24.99 to 25.18 | 0.33 | 0.01 | 0.302 | O 88% |
| 179 | 25.06 to 25.28 | 0.33 | 0.02 | 0.299 | O 87% |
| 180 | 25.18 to 25.47 | 0.32 | 0.04 | 0.296 | O 86% |

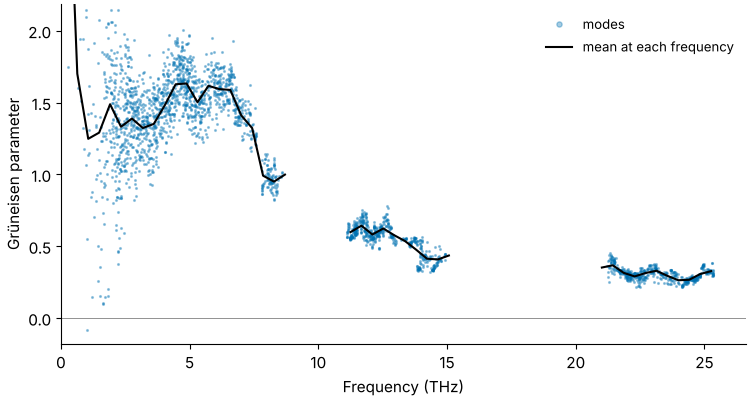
The volume Grüneisen parameters of 2,500 modes of S790 picked at random from the mesh, of which 20 lie outside the plot. A positive one softens as the crystal swells. Modes with a negative one hold 0.2% of the heat capacity at 300 K.

#### Expansion to first order

Warming at a fixed cell builds up a thermal pressure, positive in compression, whose slope with temperature is Σ c·γᵢ/V over the modes, where c is a mode's heat capacity. Letting the cell yield turns that into α = S·Σ c·γ/V. At 300 K, Cv = 2.3591 k per atom and V = 14.622 Å³ per atom, so Cv/V = 2.2275 MPa/K.

| Direction | γ, weighted by heat capacity | Thermal pressure's slope (MPa/K) | α (10⁻⁶/K) |
| --- | --- | --- | --- |
| xx | 1.005 | 2.240 | 18.57 |
| yy | 1.359 | 3.026 | 16.53 |
| zz | 1.158 | 2.579 | 7.29 |
| yz | 0.118 | 0.263 | 7.67 |
| xz | 0.389 | 0.865 | 34.27 |
| xy | 0.030 | 0.066 | 4.72 |

The first three add up to a volume coefficient of 42.4×10⁻⁶/K, and the shears are engineering strains. The tensor's principal values are −5.2, 15.6, 32.1×10⁻⁶/K. Zero-point motion alone swells the static cell by 0.74% in volume. The heat capacity at constant pressure adds T·V·α·C·α, which is 0.0453 k per atom at 300 K.

| T (K) | γ = αBV/Cv | α along a (10⁻⁶/K) | along b | along c | α volume | Volume over the static one (%) | Cp (J/(K mol of atoms)) |
| --- | --- | --- | --- | --- | --- | --- | --- |
| 30 | 1.138 | 1.16 | 2.83 | 2.77 | 5.02 | 0.739 | 2.202 |
| 40 | 1.192 | 2.68 | 4.86 | 4.13 | 8.96 | 0.746 | 3.756 |
| 50 | 1.229 | 4.39 | 6.81 | 5.31 | 12.97 | 0.757 | 5.276 |
| 75 | 1.269 | 8.39 | 10.60 | 7.53 | 21.50 | 0.801 | 8.481 |
| 100 | 1.266 | 11.36 | 13.00 | 9.02 | 27.48 | 0.863 | 10.890 |
| 125 | 1.245 | 13.43 | 14.52 | 10.07 | 31.62 | 0.937 | 12.772 |
| 150 | 1.217 | 14.89 | 15.55 | 10.84 | 34.57 | 1.020 | 14.313 |
| 200 | 1.161 | 16.73 | 16.80 | 11.91 | 38.44 | 1.203 | 16.739 |
| 250 | 1.114 | 17.80 | 17.50 | 12.62 | 40.82 | 1.402 | 18.577 |
| 300 | 1.079 | 18.47 | 17.94 | 13.12 | 42.40 | 1.610 | 19.991 |
| 350 | 1.052 | 18.92 | 18.23 | 13.48 | 43.49 | 1.825 | 21.085 |
| 400 | 1.032 | 19.23 | 18.44 | 13.75 | 44.28 | 2.045 | 21.941 |
| 450 | 1.018 | 19.46 | 18.59 | 13.95 | 44.87 | 2.267 | 22.619 |
| 500 | 1.006 | 19.63 | 18.70 | 14.11 | 45.31 | 2.493 | 23.165 |
| 600 | 0.991 | 19.85 | 18.85 | 14.33 | 45.92 | 2.949 | 23.987 |
| 700 | 0.980 | 20.00 | 18.94 | 14.47 | 46.31 | 3.411 | 24.579 |
| 800 | 0.974 | 20.09 | 19.01 | 14.56 | 46.57 | 3.875 | 25.032 |
| 900 | 0.969 | 20.16 | 19.05 | 14.63 | 46.76 | 4.342 | 25.398 |

Under 30 K the mesh is too coarse for the few modes that count. By 1000 K the strain from warming has passed 1.7% in the mean or 3% in one direction, and a theory of first order gives no value.

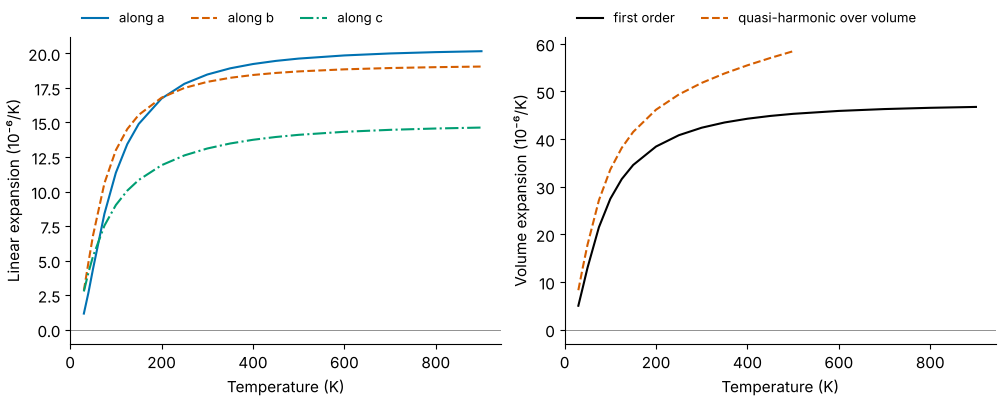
The coefficients of thermal expansion of S790, along the conventional cell's axes to first order (left) and of its volume (right). The first-order curves end before the strain from warming passes 1.7% in the mean or 3% in one direction. The quasi-harmonic curve ends where its least free energy leaves the volumes in the fit, or at 1,000 K.

#### The quasi-harmonic approximation over volume

At each of these volumes the cell's shape and the atoms were relaxed in the static potential, and the phonons were calculated again. Energies are in meV per atom, the static one being measured from the static minimum.

| Change (%) | Volume (Å³/atom) | Static energy | Static pressure (GPa) | Lowest mode (THz) | Mean (THz) | Phonons' free energy at 0 K | 300 K | 600 K | 900 K | In the fit |
| --- | --- | --- | --- | --- | --- | --- | --- | --- | --- | --- |
| −3.5 | 14.110 | 3.43 | 2.230 | 0.19i | 10.051 | 62.35 | 24.85 | −75.72 | −213.23 | yes |
| −2.0 | 14.329 | 1.08 | 1.219 | 0.21i | 9.948 | 61.71 | 23.52 | −78.14 | −216.78 | yes |
| −1.0 | 14.476 | 0.26 | 0.584 | 0.21i | 9.882 | 61.30 | 22.64 | −79.74 | −219.14 | yes |
| 0.0 | 14.622 | 0.00 | 0.000 | 0.22i | 9.811 | 60.86 | 21.56 | −81.74 | −222.10 | yes |
| 1.0 | 14.768 | 0.26 | −0.553 | 0.22i | 9.752 | 60.50 | 20.76 | −83.21 | −224.25 | yes |
| 2.0 | 14.914 | 1.00 | −1.064 | 0.23i | 9.692 | 60.13 | 19.86 | −84.87 | −226.71 | yes |
| 3.5 | 15.134 | 2.92 | −1.727 | 0.24i | 9.613 | 59.64 | 18.56 | −87.31 | −230.31 | yes |
| 5.0 | 15.353 | 5.09 | −1.327 | 0.39i | 9.703 | 60.19 | 19.13 | −86.36 | −228.92 | no |
| 7.0 | 15.645 | 7.96 | −1.827 | 0.30i | 9.658 | 59.91 | 18.23 | −88.11 | −231.55 | no |
| 9.5 | 16.011 | 12.97 | −2.561 | 0.34i | 9.565 | 59.34 | 16.57 | −91.23 | −236.15 | no |

Modes that are imaginary or under 0.1 THz are left out of the sums, and take their entropy with them. So the fit uses the longest run of volumes round the static one in which a real lowest mode keeps a third of its frequency, the share that is left out changes by under 0.05%, the cell relaxed, and the results lie on smooth curves.

The static energy is fitted by a third-order Birch–Murnaghan curve, which gives the calculated pressures within 0.03 GPa, and the phonons' free energy by a parabola, which misses it at 300 K by at most 0.095 meV per atom. Their sum F is least at the equilibrium volume. There B = V·∂²F/∂V², α = (∂s/∂V)/B with s the entropy, and Cp = Cv + T·V·B·α².

| T (K) | Volume (Å³/atom) | B (GPa) | α volume (10⁻⁶/K) | The same to first order | Cp (J/(K mol of atoms)) |
| --- | --- | --- | --- | --- | --- |
| 0 | 14.7306 | 56.1 | 0.0 | 0.0 | 0.000 |
| 50 | 14.7358 | 55.7 | 17.8 | 13.0 | 5.344 |
| 75 | 14.7442 | 55.4 | 27.2 | 21.5 | 8.561 |
| 100 | 14.7555 | 55.0 | 33.6 | 27.5 | 10.968 |
| 125 | 14.7688 | 54.6 | 38.2 | 31.6 | 12.846 |
| 150 | 14.7833 | 54.1 | 41.5 | 34.6 | 14.381 |
| 200 | 14.8158 | 53.3 | 46.2 | 38.4 | 16.802 |
| 250 | 14.8514 | 52.4 | 49.4 | 40.8 | 18.638 |
| 300 | 14.8890 | 51.6 | 51.8 | 42.4 | 20.053 |
| 350 | 14.9284 | 50.7 | 53.8 | 43.5 | 21.152 |
| 400 | 14.9694 | 49.8 | 55.5 | 44.3 | 22.015 |
| 450 | 15.0116 | 49.0 | 57.0 | 44.9 | 22.704 |
| 500 | 15.0548 | 48.1 | 58.5 | 45.3 | 23.265 |

By 600 K the least free energy has left the volumes in the fit, and no value is given.

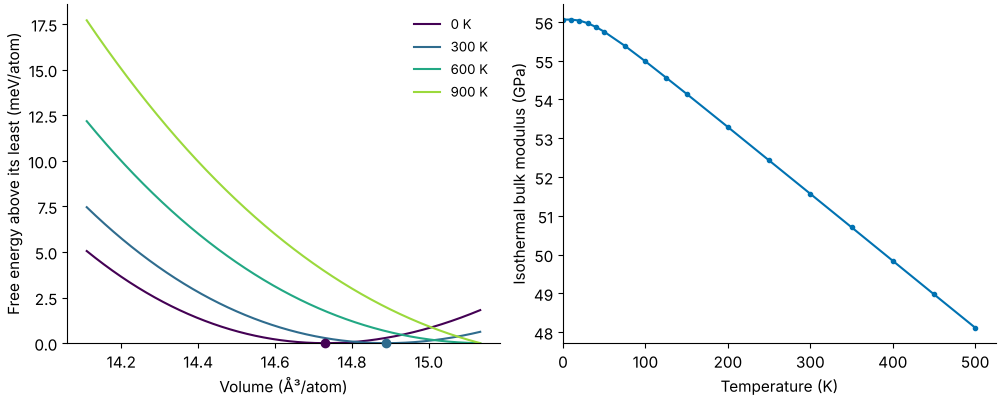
The fitted quasi-harmonic free energy of S790 against volume, each curve measured from its own lowest value, with a dot on each minimum that lies inside the range (left). The bulk modulus is the curvature at the minimum (right).

#### Error bars

The first-order calculation was repeated with a supercell of 180 atoms, a mesh of 8×4×4 and strains of ±1.0%. Its lowest mode is 0.37i THz. At 300 K the two runs give the following.

| Run | α along a (10⁻⁶/K) | along b | along c | α volume | γ = αBV/Cv | Static B (GPa) | Cp (J/(K mol of atoms)) | Entropy (J/(K mol of atoms)) |
| --- | --- | --- | --- | --- | --- | --- | --- | --- |
| Main | 18.47 | 17.94 | 13.12 | 42.40 | 1.08 | 56.67 | 19.99 | 25.08 |
| Repeated | 27.13 | 14.37 | 12.83 | 47.05 | 1.20 | 56.89 | 19.99 | 25.17 |

The fit over volume was repeated without an outer volume.

| Fit | B (GPa) | α volume (10⁻⁶/K) |
| --- | --- | --- |
| All volumes | 51.57 | 51.81 |
| Without the smallest | 53.04 | 49.78 |
| Without the largest | 51.54 | 52.74 |

| Value | Source | Arithmetic | Change |
| --- | --- | --- | --- |
| Volume expansion, first order (10⁻⁶/K) | supercell, mesh and strain | 47.05 − 42.40 | 4.65 |
| Volume expansion, first order (10⁻⁶/K) | the two theories | 51.81 − 42.40 | 9.41 |
| Volume expansion, quasi-harmonic over volume (10⁻⁶/K) | the two theories | 42.40 − 51.81 | −9.41 |
| Volume expansion, quasi-harmonic over volume (10⁻⁶/K) | the fit's range | 49.78 − 51.81 | −2.03 |
| Grüneisen parameter, αBV/Cv | supercell, mesh and strain | 1.20 − 1.08 | 0.12 |
| Grüneisen parameter, αBV/Cv | the two theories | 9.41 × 0.0254, which is BV/Cv in 10⁶ K | 0.24 |
| Cp (J/(K mol of atoms)) | supercell, mesh and strain | 19.99 − 19.99 | 0.00 |
| Cp (J/(K mol of atoms)) | the expansion's bar | 2 × 10.50/52.88 × 0.38, which is Cp − Cv; 52.88 is the sum of the principal expansions without their signs | 0.15 |
| Vibrational entropy (J/(K mol of atoms)) | supercell, mesh and strain | 25.17 − 25.08 | 0.09 |
| Static bulk modulus (GPa) | supercell, mesh and strain | 56.89 − 56.67 | 0.22 |
| Bulk modulus, quasi-harmonic over volume (GPa) | the fit's range | 53.04 − 51.57 | 1.47 |

A value's bar is the root of the sum of the squares of its changes, and at least one in the last place that is printed.

### The polymorph's values

| At 300 K | Value | Error bar | The bar covers |
| --- | --- | --- | --- |
| Volume expansion, first order (10⁻⁶/K) | 42.4 | ±10.5 | supercell, mesh and strain; the two theories |
| Volume expansion, quasi-harmonic over volume (10⁻⁶/K) | 51.8 | ±9.6 | the two theories; the fit's range |
| Grüneisen parameter, αBV/Cv | 1.08 | ±0.27 | supercell, mesh and strain; the two theories |
| Cp (J/(K mol of atoms)) | 19.99 | ±0.15 | supercell, mesh and strain; the expansion's bar |
| Vibrational entropy (J/(K mol of atoms)) | 25.08 | ±0.09 | supercell, mesh and strain |
| Static bulk modulus (GPa) | 56.7 | ±0.2 | supercell, mesh and strain |
| Bulk modulus, quasi-harmonic over volume (GPa) | 51.6 | ±1.5 | the fit's range |
| Cp (J/(g K)) | 0.409 | ±0.003 | supercell, mesh and strain; the expansion's bar |
| Debye temperature of the hot limit, from the mean square frequency (K) | 770 | not calculated | nothing |

The linear expansion of S790 at 300 K, to first order and in 10⁻⁶/K, is:

| Run | Along a | Along b | Along c | Least principal value | Middle | Greatest |
| --- | --- | --- | --- | --- | --- | --- |
| Main | 18.5 | 17.9 | 13.1 | −5.2 | 15.6 | 32.1 |
| Repeated with other settings | 27.1 | 14.4 | 12.8 | 3.7 | 10.1 | 33.2 |

As a test, six supercells were drawn from the harmonic phonons' own distribution of displacements, with zero-point motion. This is the rms force that the harmonic constants miss in them, as a share of the whole, at the first of 100, 300 and 600 K where it passes 40%. A large share need not shift an element's mean frequency much.

| T (K) | All atoms of S790 | O | Se | Sr | Cd | Eu |
| --- | --- | --- | --- | --- | --- | --- |
| 300 | 25% | 26% | 22% | 31% | 44% | 30% |

No bar covers anharmonicity beyond the quasi-harmonic level or the functional's error. With the force constants interpolated between the supercell's own wave vectors, S790 has imaginary modes down to 0.26i THz, which are left out of any sum that meets them. At q = (−1/12, 1/12, 1/6) in the conventional cell's reciprocal axes, interpolation gives 0.26i THz, and a supercell that holds that wave vector gives 0.46 THz. So that mode is an artefact of the interpolation. The potential has no spins, so magnetic order, its heat capacity and its coupling to the lattice are left out. For Cd in S790 44% of the rms force isn't harmonic at 300 K, so that element's motion is rough from there. No separate long-range electric term is added to the phonons, so the splitting of longitudinal from transverse optical modes is missing at Γ and rough near it. Values above room temperature assume that the phase survives.

## Thermal conductivity of the lattice of polymorph S790

The phonons here are calculated in the learned interatomic potential that was used for the structure search.

Phonons carry heat in two ways. Each mode travels as a particle until it is scattered, which gives κ = Σ c·v·v·τ/V from its heat capacity c, group velocity v and lifetime τ. Where branches lie closer together than their widths, heat also passes between them like a wave. That second part, the coherence, comes from the terms of the Green–Kubo formula that join two different branches at one wave vector, each weighted by a Lorentzian of their difference in frequency with the sum of their widths. It is negligible in simple crystals, but its share grows with temperature, and it can dominate in large or soft cells. Both need the modes' widths, and so the cubic part of the energy.

### Polymorph S790

The structure (60 atoms in the primitive cell) is at rest in the potential, and its harmonic constants come from a supercell of 480 atoms.

#### How anharmonic it is

Six supercells were drawn at each temperature from the harmonic phonons' own distribution of displacements, with zero-point motion and without modes under 0.3 THz. The measure is the rms of the force that the harmonic constants miss, over the rms of the whole force. Perturbation theory is taken here to be rough where that passes 0.4.

| T (K) | All atoms | O | Se | Sr | Cd | Eu |
| --- | --- | --- | --- | --- | --- | --- |
| 100 | 0.186 | 0.187 | 0.179 | 0.201 | 0.304 | 0.209 |
| 300 | 0.253 | 0.262 | 0.224 | 0.314 | 0.439 | 0.303 |
| 600 | 0.357 | 0.371 | 0.303 | 0.421 | 0.568 | 0.410 |

#### Third-order force constants

Each atom of the primitive cell was moved by ±0.03 Å along each axis, together with each atom within 5.22 Å of it, in a supercell of 180 atoms. That took 87,408 supercells. From the force F on a third atom, Φ = −[F(+,+) − F(+,−) − F(−,+) + F(−,−)]/(4h²), where h is the step. The constants were kept for the 47,172 ordered sets of three atoms, the first in the primitive cell, that all lie within that range of one another. They should not depend on the order of the three, and averaging over the orders changed them by 0.31%. They should also sum to zero over any one atom, since moving the whole crystal costs nothing. The cut-off breaks that rule slightly, and restoring it changed them by 0.51%.

#### Widths

A mode decays into two others, or merges with one, at a rate given by the golden rule, and its width is that rate over 2π. The sum runs over a mesh of 72 wave vectors, of which 38 are distinct, with tetrahedra for the conservation of energy. Natural isotopes add a width that doesn't depend on temperature. Widths here are full widths in THz, and a lifetime is τ = 1/(2π × width). These are the optical modes at Γ. The rule fails for a mode that is wider than its frequency, and overstates the isotopes' width in a flat branch. No separate long-range electric term is added to the phonons, so the splitting of longitudinal from transverse optical modes is missing at Γ and rough near it.

| Mode | THz | Width at 100 K | 300 K | 600 K | From isotopes | Lifetime at 300 K (ps) |
| --- | --- | --- | --- | --- | --- | --- |
| 4 | 1.32 | 0.0168 | 0.0616 | 0.1263 | 0.0000 | 2.58 |
| 5 | 1.44 | 0.0208 | 0.0761 | 0.1558 | 0.0001 | 2.09 |
| 6 | 1.58 | 0.0111 | 0.0420 | 0.0865 | 0.0001 | 3.78 |
| 7 | 1.65 | 0.0195 | 0.0710 | 0.1452 | 0.0001 | 2.24 |
| 8 | 1.76 | 0.0214 | 0.0787 | 0.1613 | 0.0001 | 2.02 |
| 9 | 1.88 | 0.0246 | 0.0877 | 0.1794 | 0.0002 | 1.81 |
| 10 | 1.93 | 0.0232 | 0.0862 | 0.1771 | 0.0004 | 1.84 |
| 11 | 1.98 | 0.0294 | 0.1086 | 0.2226 | 0.0003 | 1.46 |
| 12 | 2.05 | 0.0278 | 0.1015 | 0.2082 | 0.0004 | 1.56 |
| 13 | 2.24 | 0.0332 | 0.1183 | 0.2419 | 0.0005 | 1.34 |
| 14 | 2.26 | 0.0365 | 0.1274 | 0.2594 | 0.0005 | 1.24 |
| 15 | 2.28 | 0.0290 | 0.1076 | 0.2204 | 0.0005 | 1.47 |
| 16 | 2.33 | 0.0248 | 0.0929 | 0.1909 | 0.0008 | 1.70 |
| 17 | 2.37 | 0.0240 | 0.0897 | 0.1842 | 0.0010 | 1.75 |
| 18 | 2.39 | 0.0338 | 0.1223 | 0.2502 | 0.0006 | 1.29 |
| 19 | 2.46 | 0.0330 | 0.1200 | 0.2454 | 0.0010 | 1.31 |
| 20 | 2.47 | 0.0253 | 0.0932 | 0.1909 | 0.0013 | 1.69 |
| 21 | 2.51 | 0.0336 | 0.1211 | 0.2477 | 0.0007 | 1.31 |
| 22 | 2.52 | 0.0301 | 0.1121 | 0.2298 | 0.0010 | 1.41 |
| 23 | 2.58 | 0.0321 | 0.1164 | 0.2379 | 0.0004 | 1.36 |
| 24 | 2.69 | 0.0287 | 0.1067 | 0.2187 | 0.0005 | 1.48 |
| 25 | 2.69 | 0.0320 | 0.1196 | 0.2453 | 0.0009 | 1.32 |
| 26 | 2.71 | 0.0285 | 0.1062 | 0.2177 | 0.0008 | 1.49 |
| 27 | 2.85 | 0.0304 | 0.1109 | 0.2271 | 0.0006 | 1.43 |
| 28 | 2.87 | 0.0366 | 0.1330 | 0.2723 | 0.0008 | 1.19 |
| 29 | 2.89 | 0.0381 | 0.1356 | 0.2769 | 0.0008 | 1.17 |
| 30 | 2.94 | 0.0350 | 0.1244 | 0.2538 | 0.0006 | 1.27 |
| 31 | 2.95 | 0.0274 | 0.1004 | 0.2055 | 0.0006 | 1.58 |
| 32 | 3.02 | 0.0527 | 0.1798 | 0.3656 | 0.0005 | 0.882 |
| 33 | 3.06 | 0.0328 | 0.1193 | 0.2440 | 0.0018 | 1.31 |
| 34 | 3.11 | 0.0301 | 0.1086 | 0.2220 | 0.0009 | 1.45 |
| 35 | 3.25 | 0.0294 | 0.1065 | 0.2179 | 0.0008 | 1.48 |
| 36 | 3.28 | 0.0312 | 0.1088 | 0.2218 | 0.0006 | 1.45 |
| 37 | 3.29 | 0.0348 | 0.1235 | 0.2522 | 0.0015 | 1.27 |
| 38 | 3.35 | 0.0328 | 0.1144 | 0.2331 | 0.0009 | 1.38 |
| 39 | 3.41 | 0.0338 | 0.1181 | 0.2408 | 0.0011 | 1.33 |
| 40 | 3.46 | 0.0645 | 0.2188 | 0.4449 | 0.0005 | 0.726 |
| 41 | 3.51 | 0.0317 | 0.1143 | 0.2338 | 0.0009 | 1.38 |
| 42 | 3.57 | 0.0506 | 0.1709 | 0.3470 | 0.0014 | 0.924 |
| 43 | 3.62 | 0.0413 | 0.1416 | 0.2880 | 0.0012 | 1.12 |
| 44 | 3.69 | 0.0429 | 0.1433 | 0.2909 | 0.0013 | 1.10 |
| 45 | 3.73 | 0.0466 | 0.1597 | 0.3249 | 0.0011 | 0.989 |
| 46 | 3.78 | 0.0385 | 0.1344 | 0.2742 | 0.0013 | 1.17 |
| 47 | 3.82 | 0.0511 | 0.1759 | 0.3587 | 0.0007 | 0.901 |
| 48 | 3.87 | 0.0526 | 0.1810 | 0.3687 | 0.0010 | 0.875 |
| 49 | 3.96 | 0.0579 | 0.1882 | 0.3807 | 0.0014 | 0.839 |
| 50 | 3.98 | 0.0468 | 0.1580 | 0.3212 | 0.0010 | 1.00 |
| 51 | 4.06 | 0.0642 | 0.2107 | 0.4269 | 0.0008 | 0.752 |
| 52 | 4.11 | 0.0487 | 0.1589 | 0.3217 | 0.0009 | 0.996 |
| 53 | 4.16 | 0.0488 | 0.1680 | 0.3430 | 0.0015 | 0.939 |
| 54 | 4.17 | 0.0521 | 0.1697 | 0.3434 | 0.0011 | 0.932 |
| 55 | 4.19 | 0.0475 | 0.1572 | 0.3192 | 0.0015 | 1.00 |
| 56 | 4.27 | 0.0559 | 0.1815 | 0.3676 | 0.0020 | 0.868 |
| 57 | 4.32 | 0.0587 | 0.1907 | 0.3861 | 0.0029 | 0.822 |
| 58 | 4.38 | 0.0510 | 0.1704 | 0.3467 | 0.0012 | 0.927 |
| 59 | 4.41 | 0.0571 | 0.1928 | 0.3929 | 0.0016 | 0.819 |
| 60 | 4.48 | 0.0564 | 0.1886 | 0.3840 | 0.0012 | 0.838 |
| 61 | 4.58 | 0.0595 | 0.1930 | 0.3910 | 0.0031 | 0.812 |
| 62 | 4.63 | 0.0870 | 0.2741 | 0.5536 | 0.0012 | 0.578 |
| 63 | 4.70 | 0.0627 | 0.1987 | 0.4014 | 0.0022 | 0.793 |
| 64 | 4.73 | 0.0699 | 0.2228 | 0.4512 | 0.0019 | 0.708 |
| 65 | 4.76 | 0.0690 | 0.2179 | 0.4400 | 0.0033 | 0.720 |
| 66 | 4.79 | 0.0471 | 0.1534 | 0.3112 | 0.0029 | 1.02 |
| 67 | 4.89 | 0.0715 | 0.2251 | 0.4553 | 0.0030 | 0.698 |
| 68 | 4.93 | 0.0717 | 0.2297 | 0.4661 | 0.0041 | 0.681 |
| 69 | 4.96 | 0.0690 | 0.2193 | 0.4445 | 0.0035 | 0.714 |
| 70 | 5.02 | 0.0660 | 0.2067 | 0.4179 | 0.0019 | 0.763 |
| 71 | 5.08 | 0.0791 | 0.2578 | 0.5248 | 0.0034 | 0.609 |
| 72 | 5.11 | 0.0737 | 0.2318 | 0.4688 | 0.0033 | 0.677 |
| 73 | 5.12 | 0.0557 | 0.1803 | 0.3666 | 0.0030 | 0.868 |
| 74 | 5.21 | 0.0657 | 0.2122 | 0.4319 | 0.0034 | 0.738 |
| 75 | 5.26 | 0.0629 | 0.2052 | 0.4175 | 0.0024 | 0.767 |
| 76 | 5.34 | 0.0798 | 0.2540 | 0.5153 | 0.0011 | 0.624 |
| 77 | 5.42 | 0.1078 | 0.3313 | 0.6691 | 0.0017 | 0.478 |
| 78 | 5.45 | 0.1192 | 0.3593 | 0.7227 | 0.0002 | 0.443 |
| 79 | 5.59 | 0.0926 | 0.2944 | 0.5985 | 0.0008 | 0.539 |
| 80 | 5.71 | 0.1119 | 0.3534 | 0.7185 | 0.0006 | 0.450 |
| 81 | 5.77 | 0.1235 | 0.3818 | 0.7730 | 0.0008 | 0.416 |
| 82 | 5.82 | 0.1019 | 0.3218 | 0.6536 | 0.0002 | 0.494 |
| 83 | 5.94 | 0.0982 | 0.3243 | 0.6640 | 0.0012 | 0.489 |
| 84 | 5.96 | 0.1221 | 0.3978 | 0.8129 | 0.0003 | 0.400 |
| 85 | 5.99 | 0.1392 | 0.4270 | 0.8638 | 0.0017 | 0.371 |
| 86 | 6.06 | 0.1091 | 0.3477 | 0.7084 | 0.0009 | 0.457 |
| 87 | 6.14 | 0.1073 | 0.3528 | 0.7226 | 0.0009 | 0.450 |
| 88 | 6.24 | 0.1104 | 0.3600 | 0.7366 | 0.0004 | 0.442 |
| 89 | 6.37 | 0.1239 | 0.3841 | 0.7793 | 0.0006 | 0.414 |
| 90 | 6.40 | 0.1032 | 0.3281 | 0.6681 | 0.0002 | 0.485 |
| 91 | 6.48 | 0.1202 | 0.3682 | 0.7463 | 0.0003 | 0.432 |
| 92 | 6.57 | 0.1096 | 0.3300 | 0.6674 | 0.0003 | 0.482 |
| 93 | 6.75 | 0.1082 | 0.3302 | 0.6702 | 0.0012 | 0.480 |
| 94 | 6.80 | 0.1264 | 0.3931 | 0.8004 | 0.0005 | 0.404 |
| 95 | 6.91 | 0.1332 | 0.4017 | 0.8171 | 0.0005 | 0.396 |
| 96 | 7.02 | 0.1484 | 0.4445 | 0.9029 | 0.0008 | 0.357 |
| 97 | 7.12 | 0.1419 | 0.4339 | 0.8908 | 0.0004 | 0.367 |
| 98 | 7.36 | 0.1335 | 0.4053 | 0.8316 | 0.0009 | 0.392 |
| 99 | 7.38 | 0.1245 | 0.3877 | 0.8026 | 0.0008 | 0.410 |
| 100 | 7.40 | 0.1223 | 0.3833 | 0.7880 | 0.0031 | 0.412 |
| 101 | 7.52 | 0.1363 | 0.4187 | 0.8647 | 0.0000 | 0.380 |
| 102 | 7.76 | 0.1439 | 0.4407 | 0.9084 | 0.0000 | 0.361 |
| 103 | 7.84 | 0.1590 | 0.4795 | 0.9835 | 0.0010 | 0.331 |
| 104 | 7.93 | 0.1425 | 0.4283 | 0.8754 | 0.0019 | 0.370 |
| 105 | 7.99 | 0.1551 | 0.4509 | 0.9146 | 0.0031 | 0.351 |
| 106 | 8.00 | 0.1404 | 0.4101 | 0.8323 | 0.0037 | 0.385 |
| 107 | 8.15 | 0.1177 | 0.3671 | 0.7553 | 0.0010 | 0.432 |
| 108 | 8.17 | 0.1830 | 0.5311 | 1.0779 | 0.0008 | 0.299 |
| 109 | 11.12 | 0.1223 | 0.2860 | 0.5605 | 0.0129 | 0.532 |
| 110 | 11.25 | 0.1312 | 0.3080 | 0.6038 | 0.0209 | 0.484 |
| 111 | 11.32 | 0.1266 | 0.2919 | 0.5715 | 0.0053 | 0.535 |
| 112 | 11.39 | 0.1336 | 0.3029 | 0.5905 | 0.0125 | 0.505 |
| 113 | 11.42 | 0.1157 | 0.2711 | 0.5337 | 0.0088 | 0.569 |
| 114 | 11.47 | 0.1162 | 0.2659 | 0.5197 | 0.0064 | 0.584 |
| 115 | 11.60 | 0.0964 | 0.2282 | 0.4498 | 0.0001 | 0.697 |
| 116 | 11.63 | 0.1272 | 0.2949 | 0.5788 | 0.0012 | 0.538 |
| 117 | 11.71 | 0.1162 | 0.2588 | 0.5021 | 0.0106 | 0.591 |
| 118 | 11.73 | 0.1454 | 0.3329 | 0.6549 | 0.0010 | 0.477 |
| 119 | 11.85 | 0.1183 | 0.2624 | 0.5087 | 0.0050 | 0.595 |
| 120 | 11.89 | 0.1229 | 0.2873 | 0.5657 | 0.0103 | 0.535 |
| 121 | 11.94 | 0.1032 | 0.2434 | 0.4779 | 0.0111 | 0.625 |
| 122 | 12.04 | 0.1189 | 0.2705 | 0.5280 | 0.0058 | 0.576 |
| 123 | 12.11 | 0.1302 | 0.2881 | 0.5603 | 0.0045 | 0.544 |
| 124 | 12.22 | 0.1589 | 0.3481 | 0.6788 | 0.0071 | 0.448 |
| 125 | 12.26 | 0.1529 | 0.3385 | 0.6592 | 0.0055 | 0.463 |
| 126 | 12.31 | 0.1575 | 0.3486 | 0.6829 | 0.0029 | 0.453 |
| 127 | 12.35 | 0.1656 | 0.3563 | 0.6908 | 0.0001 | 0.447 |
| 128 | 12.56 | 0.1337 | 0.2984 | 0.5896 | 0.0040 | 0.526 |
| 129 | 12.63 | 0.1592 | 0.3537 | 0.6999 | 0.0057 | 0.443 |
| 130 | 12.80 | 0.1713 | 0.3569 | 0.6883 | 0.0046 | 0.440 |
| 131 | 12.84 | 0.1903 | 0.3833 | 0.7288 | 0.0077 | 0.407 |
| 132 | 12.93 | 0.1698 | 0.3494 | 0.6693 | 0.0105 | 0.442 |
| 133 | 13.21 | 0.0969 | 0.2118 | 0.4153 | 0.0000 | 0.751 |
| 134 | 13.49 | 0.1124 | 0.2680 | 0.5365 | 0.0039 | 0.585 |
| 135 | 13.53 | 0.1131 | 0.2568 | 0.5095 | 0.0067 | 0.604 |
| 136 | 13.75 | 0.0989 | 0.2337 | 0.4634 | 0.0254 | 0.614 |
| 137 | 13.82 | 0.0713 | 0.2006 | 0.4189 | 0.0062 | 0.770 |
| 138 | 13.85 | 0.0746 | 0.2005 | 0.4130 | 0.0045 | 0.776 |
| 139 | 13.92 | 0.0664 | 0.1898 | 0.3984 | 0.0117 | 0.790 |
| 140 | 14.00 | 0.0822 | 0.2170 | 0.4445 | 0.0085 | 0.706 |
| 141 | 14.14 | 0.1164 | 0.2769 | 0.5573 | 0.0158 | 0.544 |
| 142 | 14.48 | 0.0789 | 0.2386 | 0.5073 | 0.0082 | 0.645 |
| 143 | 14.55 | 0.0781 | 0.2606 | 0.5653 | 0.0049 | 0.600 |
| 144 | 14.85 | 0.0845 | 0.3112 | 0.6855 | 0.0034 | 0.506 |
| 145 | 21.26 | 0.0999 | 0.2019 | 0.3829 | 0.0316 | 0.682 |
| 146 | 21.33 | 0.1674 | 0.3053 | 0.5635 | 0.0158 | 0.496 |
| 147 | 21.47 | 0.1707 | 0.3023 | 0.5538 | 0.0729 | 0.424 |
| 148 | 21.53 | 0.1958 | 0.3481 | 0.6381 | 0.0257 | 0.426 |
| 149 | 21.64 | 0.1119 | 0.2205 | 0.4154 | 0.0004 | 0.720 |
| 150 | 21.72 | 0.1356 | 0.2422 | 0.4449 | 0.0267 | 0.592 |
| 151 | 21.77 | 0.1249 | 0.2326 | 0.4323 | 0.0244 | 0.619 |
| 152 | 21.94 | 0.1431 | 0.2650 | 0.4918 | 0.0111 | 0.576 |
| 153 | 22.00 | 0.1120 | 0.2166 | 0.4064 | 0.0537 | 0.589 |
| 154 | 22.11 | 0.1373 | 0.2416 | 0.4419 | 0.0261 | 0.594 |
| 155 | 22.12 | 0.1137 | 0.2112 | 0.3921 | 0.0276 | 0.667 |
| 156 | 22.34 | 0.0991 | 0.1866 | 0.3471 | 0.0093 | 0.812 |
| 157 | 22.44 | 0.1474 | 0.2633 | 0.4831 | 0.0106 | 0.581 |
| 158 | 22.56 | 0.0632 | 0.1277 | 0.2416 | 0.0129 | 1.13 |
| 159 | 22.67 | 0.0712 | 0.1422 | 0.2677 | 0.0196 | 0.984 |
| 160 | 22.75 | 0.0487 | 0.1108 | 0.2145 | 0.0240 | 1.18 |
| 161 | 22.85 | 0.0584 | 0.1383 | 0.2705 | 0.0075 | 1.09 |
| 162 | 23.00 | 0.0651 | 0.1293 | 0.2426 | 0.0235 | 1.04 |
| 163 | 23.14 | 0.0540 | 0.1131 | 0.2141 | 0.0099 | 1.29 |
| 164 | 23.57 | 0.1467 | 0.2397 | 0.4256 | 0.0061 | 0.648 |
| 165 | 23.78 | 0.0653 | 0.1330 | 0.2478 | 0.0073 | 1.13 |
| 166 | 23.85 | 0.0669 | 0.1317 | 0.2443 | 0.0083 | 1.14 |
| 167 | 24.06 | 0.0640 | 0.1224 | 0.2247 | 0.0034 | 1.27 |
| 168 | 24.11 | 0.0946 | 0.1813 | 0.3324 | 0.0042 | 0.858 |
| 169 | 24.20 | 0.0681 | 0.1341 | 0.2473 | 0.0117 | 1.09 |
| 170 | 24.24 | 0.0882 | 0.1595 | 0.2890 | 0.0029 | 0.980 |
| 171 | 24.30 | 0.0936 | 0.1614 | 0.2890 | 0.0076 | 0.941 |
| 172 | 24.37 | 0.0637 | 0.1293 | 0.2396 | 0.0131 | 1.12 |
| 173 | 24.46 | 0.0680 | 0.1323 | 0.2431 | 0.0092 | 1.13 |
| 174 | 24.58 | 0.0695 | 0.1412 | 0.2616 | 0.0448 | 0.856 |
| 175 | 24.63 | 0.0647 | 0.1297 | 0.2395 | 0.0297 | 0.999 |
| 176 | 24.74 | 0.0598 | 0.1157 | 0.2122 | 0.0076 | 1.29 |
| 177 | 24.85 | 0.1137 | 0.2086 | 0.3781 | 0.0041 | 0.748 |
| 178 | 25.02 | 0.1098 | 0.1811 | 0.3198 | 0.0213 | 0.786 |
| 179 | 25.14 | 0.1372 | 0.2125 | 0.3688 | 0.0711 | 0.561 |
| 180 | 25.19 | 0.1577 | 0.2434 | 0.4221 | 0.0473 | 0.547 |

Over the whole mesh at 300 K, with the branches numbered by frequency and the means weighted by heat capacity:

| Branch | Mean THz | Heat capacity (kJ/(m³ K)) | Mean speed (km/s) | Mean width (THz) | Particle conductivity (mW/(m K)) |
| --- | --- | --- | --- | --- | --- |
| 1 | 0.98 | 15.5 | 1.924 | 0.0480 | 194.6 |
| 2 | 1.18 | 15.5 | 1.618 | 0.0574 | 116.5 |
| 3 | 1.34 | 15.5 | 1.474 | 0.0709 | 51.4 |
| 4 | 1.46 | 15.7 | 1.174 | 0.0758 | 31.4 |
| 5 | 1.57 | 15.7 | 1.103 | 0.0813 | 24.6 |
| 6 | 1.67 | 15.6 | 0.795 | 0.0889 | 7.7 |
| 7 | 1.76 | 15.6 | 0.696 | 0.0872 | 7.4 |
| 8 | 1.84 | 15.6 | 0.621 | 0.0835 | 6.0 |
| 9 | 1.92 | 15.6 | 0.590 | 0.0857 | 4.8 |
| 10 | 1.99 | 15.6 | 0.467 | 0.0856 | 3.0 |
| 11 | 2.05 | 15.6 | 0.390 | 0.0901 | 2.0 |
| 12 | 2.10 | 15.6 | 0.392 | 0.0959 | 1.7 |
| 13 | 2.15 | 15.6 | 0.350 | 0.0918 | 1.4 |
| 14 | 2.20 | 15.6 | 0.378 | 0.0954 | 1.5 |
| 15 | 2.24 | 15.6 | 0.381 | 0.0920 | 1.7 |
| 16 | 2.29 | 15.6 | 0.345 | 0.0935 | 1.5 |
| 17 | 2.33 | 15.6 | 0.339 | 0.0935 | 1.2 |
| 18 | 2.37 | 15.5 | 0.320 | 0.0975 | 1.2 |
| 19 | 2.41 | 15.5 | 0.354 | 0.0958 | 1.4 |
| 20 | 2.45 | 15.5 | 0.341 | 0.1015 | 1.4 |
| 21 | 2.49 | 15.5 | 0.333 | 0.0985 | 1.2 |
| 22 | 2.54 | 15.5 | 0.297 | 0.1017 | 0.9 |
| 23 | 2.58 | 15.5 | 0.328 | 0.1040 | 1.1 |
| 24 | 2.63 | 15.5 | 0.332 | 0.1083 | 1.1 |
| 25 | 2.67 | 15.5 | 0.341 | 0.1055 | 1.1 |
| 26 | 2.72 | 15.5 | 0.333 | 0.1093 | 1.0 |
| 27 | 2.77 | 15.5 | 0.320 | 0.1079 | 1.1 |
| 28 | 2.82 | 15.5 | 0.299 | 0.1089 | 0.9 |
| 29 | 2.86 | 15.5 | 0.292 | 0.1150 | 0.8 |
| 30 | 2.91 | 15.5 | 0.264 | 0.1178 | 0.6 |
| 31 | 2.96 | 15.4 | 0.298 | 0.1227 | 0.7 |
| 32 | 3.01 | 15.4 | 0.266 | 0.1217 | 0.6 |
| 33 | 3.06 | 15.4 | 0.313 | 0.1243 | 0.8 |
| 34 | 3.12 | 15.4 | 0.304 | 0.1288 | 0.8 |
| 35 | 3.17 | 15.4 | 0.296 | 0.1310 | 0.7 |
| 36 | 3.23 | 15.4 | 0.275 | 0.1258 | 0.7 |
| 37 | 3.28 | 15.4 | 0.281 | 0.1432 | 0.6 |
| 38 | 3.34 | 15.4 | 0.357 | 0.1410 | 0.9 |
| 39 | 3.39 | 15.4 | 0.342 | 0.1449 | 0.8 |
| 40 | 3.43 | 15.3 | 0.269 | 0.1445 | 0.5 |
| 41 | 3.49 | 15.3 | 0.290 | 0.1493 | 0.6 |
| 42 | 3.54 | 15.3 | 0.337 | 0.1523 | 0.8 |
| 43 | 3.60 | 15.3 | 0.330 | 0.1566 | 0.7 |
| 44 | 3.65 | 15.3 | 0.298 | 0.1558 | 0.6 |
| 45 | 3.71 | 15.3 | 0.300 | 0.1625 | 0.6 |
| 46 | 3.75 | 15.3 | 0.330 | 0.1660 | 0.7 |
| 47 | 3.81 | 15.3 | 0.373 | 0.1714 | 0.8 |
| 48 | 3.87 | 15.2 | 0.328 | 0.1762 | 0.6 |
| 49 | 3.92 | 15.2 | 0.362 | 0.1736 | 0.8 |
| 50 | 3.97 | 15.2 | 0.304 | 0.1722 | 0.6 |
| 51 | 4.02 | 15.2 | 0.337 | 0.1792 | 0.7 |
| 52 | 4.08 | 15.2 | 0.309 | 0.1843 | 0.6 |
| 53 | 4.14 | 15.2 | 0.299 | 0.1772 | 0.5 |
| 54 | 4.20 | 15.2 | 0.330 | 0.1846 | 0.6 |
| 55 | 4.26 | 15.1 | 0.339 | 0.1797 | 0.7 |
| 56 | 4.31 | 15.1 | 0.317 | 0.1867 | 0.6 |
| 57 | 4.36 | 15.1 | 0.273 | 0.1957 | 0.4 |
| 58 | 4.42 | 15.1 | 0.314 | 0.1967 | 0.5 |
| 59 | 4.47 | 15.1 | 0.394 | 0.1936 | 0.8 |
| 60 | 4.54 | 15.1 | 0.315 | 0.2066 | 0.5 |
| 61 | 4.58 | 15.1 | 0.342 | 0.2073 | 0.6 |
| 62 | 4.64 | 15.0 | 0.323 | 0.2154 | 0.5 |
| 63 | 4.70 | 15.0 | 0.284 | 0.2216 | 0.4 |
| 64 | 4.75 | 15.0 | 0.275 | 0.2206 | 0.4 |
| 65 | 4.80 | 15.0 | 0.258 | 0.2176 | 0.4 |
| 66 | 4.84 | 15.0 | 0.309 | 0.2262 | 0.4 |
| 67 | 4.89 | 15.0 | 0.300 | 0.2370 | 0.4 |
| 68 | 4.94 | 14.9 | 0.240 | 0.2286 | 0.2 |
| 69 | 4.98 | 14.9 | 0.271 | 0.2297 | 0.3 |
| 70 | 5.04 | 14.9 | 0.285 | 0.2236 | 0.4 |
| 71 | 5.09 | 14.9 | 0.283 | 0.2224 | 0.4 |
| 72 | 5.14 | 14.9 | 0.210 | 0.2331 | 0.2 |
| 73 | 5.19 | 14.9 | 0.251 | 0.2308 | 0.3 |
| 74 | 5.24 | 14.8 | 0.310 | 0.2351 | 0.4 |
| 75 | 5.31 | 14.8 | 0.317 | 0.2461 | 0.4 |
| 76 | 5.37 | 14.8 | 0.206 | 0.2565 | 0.2 |
| 77 | 5.43 | 14.8 | 0.244 | 0.2810 | 0.3 |
| 78 | 5.49 | 14.8 | 0.261 | 0.2997 | 0.2 |
| 79 | 5.58 | 14.7 | 0.367 | 0.3365 | 0.4 |
| 80 | 5.70 | 14.7 | 0.256 | 0.3617 | 0.2 |
| 81 | 5.78 | 14.7 | 0.262 | 0.3596 | 0.2 |
| 82 | 5.88 | 14.6 | 0.337 | 0.3548 | 0.3 |
| 83 | 5.94 | 14.6 | 0.244 | 0.3564 | 0.2 |
| 84 | 6.01 | 14.6 | 0.222 | 0.3766 | 0.1 |
| 85 | 6.07 | 14.6 | 0.240 | 0.3638 | 0.1 |
| 86 | 6.14 | 14.5 | 0.202 | 0.3466 | 0.1 |
| 87 | 6.20 | 14.5 | 0.233 | 0.3441 | 0.2 |
| 88 | 6.28 | 14.5 | 0.235 | 0.3704 | 0.2 |
| 89 | 6.36 | 14.4 | 0.279 | 0.3657 | 0.2 |
| 90 | 6.44 | 14.4 | 0.249 | 0.3626 | 0.2 |
| 91 | 6.53 | 14.4 | 0.261 | 0.3573 | 0.2 |
| 92 | 6.61 | 14.3 | 0.250 | 0.3572 | 0.2 |
| 93 | 6.69 | 14.3 | 0.284 | 0.3653 | 0.2 |
| 94 | 6.75 | 14.3 | 0.213 | 0.3827 | 0.1 |
| 95 | 6.83 | 14.3 | 0.275 | 0.3836 | 0.2 |
| 96 | 6.92 | 14.2 | 0.361 | 0.4106 | 0.3 |
| 97 | 6.99 | 14.2 | 0.406 | 0.4189 | 0.4 |
| 98 | 7.14 | 14.1 | 0.485 | 0.3828 | 0.6 |
| 99 | 7.30 | 14.1 | 0.268 | 0.4044 | 0.2 |
| 100 | 7.42 | 14.0 | 0.251 | 0.4126 | 0.1 |
| 101 | 7.56 | 14.0 | 0.137 | 0.4037 | 0.0 |
| 102 | 7.82 | 13.8 | 0.142 | 0.4083 | 0.0 |
| 103 | 7.97 | 13.8 | 0.287 | 0.4511 | 0.2 |
| 104 | 8.04 | 13.7 | 0.374 | 0.4534 | 0.3 |
| 105 | 8.12 | 13.7 | 0.345 | 0.4211 | 0.3 |
| 106 | 8.19 | 13.7 | 0.367 | 0.4298 | 0.3 |
| 107 | 8.29 | 13.6 | 0.311 | 0.4164 | 0.2 |
| 108 | 8.40 | 13.6 | 0.527 | 0.5585 | 0.4 |
| 109 | 11.14 | 12.2 | 0.140 | 0.2973 | 0.1 |
| 110 | 11.24 | 12.1 | 0.063 | 0.3171 | 0.0 |
| 111 | 11.31 | 12.1 | 0.146 | 0.2847 | 0.1 |
| 112 | 11.38 | 12.0 | 0.148 | 0.2813 | 0.1 |
| 113 | 11.43 | 12.0 | 0.126 | 0.2799 | 0.0 |
| 114 | 11.46 | 12.0 | 0.135 | 0.2836 | 0.1 |
| 115 | 11.53 | 11.9 | 0.194 | 0.2658 | 0.1 |
| 116 | 11.64 | 11.9 | 0.110 | 0.3001 | 0.0 |
| 117 | 11.70 | 11.8 | 0.131 | 0.2730 | 0.0 |
| 118 | 11.77 | 11.8 | 0.140 | 0.3073 | 0.0 |
| 119 | 11.83 | 11.8 | 0.118 | 0.2911 | 0.0 |
| 120 | 11.88 | 11.7 | 0.097 | 0.2710 | 0.0 |
| 121 | 11.94 | 11.7 | 0.154 | 0.2609 | 0.1 |
| 122 | 12.02 | 11.7 | 0.172 | 0.2661 | 0.1 |
| 123 | 12.10 | 11.6 | 0.174 | 0.3023 | 0.1 |
| 124 | 12.18 | 11.6 | 0.122 | 0.3309 | 0.0 |
| 125 | 12.24 | 11.5 | 0.146 | 0.3309 | 0.1 |
| 126 | 12.32 | 11.5 | 0.177 | 0.3442 | 0.1 |
| 127 | 12.39 | 11.5 | 0.156 | 0.3558 | 0.1 |
| 128 | 12.52 | 11.4 | 0.253 | 0.3331 | 0.1 |
| 129 | 12.63 | 11.3 | 0.278 | 0.3748 | 0.2 |
| 130 | 12.75 | 11.3 | 0.206 | 0.3552 | 0.1 |
| 131 | 12.84 | 11.2 | 0.228 | 0.3583 | 0.1 |
| 132 | 12.95 | 11.1 | 0.261 | 0.3461 | 0.2 |
| 133 | 13.34 | 10.9 | 0.255 | 0.1936 | 0.3 |
| 134 | 13.57 | 10.8 | 0.216 | 0.2578 | 0.1 |
| 135 | 13.67 | 10.7 | 0.306 | 0.2825 | 0.3 |
| 136 | 13.79 | 10.7 | 0.312 | 0.2364 | 0.3 |
| 137 | 13.92 | 10.6 | 0.254 | 0.2328 | 0.2 |
| 138 | 13.99 | 10.5 | 0.357 | 0.2195 | 0.4 |
| 139 | 14.06 | 10.5 | 0.365 | 0.2345 | 0.5 |
| 140 | 14.17 | 10.4 | 0.586 | 0.2345 | 1.1 |
| 141 | 14.33 | 10.3 | 0.687 | 0.2491 | 1.6 |
| 142 | 14.50 | 10.2 | 0.529 | 0.2561 | 0.8 |
| 143 | 14.68 | 10.1 | 0.649 | 0.2799 | 1.0 |
| 144 | 14.85 | 10.0 | 0.538 | 0.3172 | 0.6 |
| 145 | 21.27 | 6.5 | 0.283 | 0.2970 | 0.1 |
| 146 | 21.37 | 6.4 | 0.283 | 0.2779 | 0.1 |
| 147 | 21.48 | 6.4 | 0.221 | 0.3641 | 0.1 |
| 148 | 21.57 | 6.3 | 0.316 | 0.2999 | 0.1 |
| 149 | 21.70 | 6.3 | 0.305 | 0.3190 | 0.1 |
| 150 | 21.78 | 6.2 | 0.288 | 0.3069 | 0.1 |
| 151 | 21.92 | 6.2 | 0.287 | 0.2470 | 0.2 |
| 152 | 21.99 | 6.1 | 0.191 | 0.3004 | 0.1 |
| 153 | 22.05 | 6.1 | 0.236 | 0.2828 | 0.1 |
| 154 | 22.12 | 6.1 | 0.267 | 0.2369 | 0.1 |
| 155 | 22.23 | 6.0 | 0.361 | 0.2171 | 0.3 |
| 156 | 22.34 | 6.0 | 0.386 | 0.2061 | 0.4 |
| 157 | 22.46 | 5.9 | 0.378 | 0.2189 | 0.3 |
| 158 | 22.58 | 5.9 | 0.350 | 0.1617 | 0.3 |
| 159 | 22.68 | 5.8 | 0.328 | 0.1472 | 0.3 |
| 160 | 22.80 | 5.8 | 0.359 | 0.1494 | 0.3 |
| 161 | 22.92 | 5.7 | 0.403 | 0.1607 | 0.5 |
| 162 | 23.03 | 5.6 | 0.529 | 0.1490 | 1.3 |
| 163 | 23.16 | 5.6 | 0.613 | 0.1365 | 1.5 |
| 164 | 23.35 | 5.5 | 0.801 | 0.1383 | 2.0 |
| 165 | 23.55 | 5.4 | 0.693 | 0.1399 | 1.2 |
| 166 | 23.66 | 5.4 | 0.835 | 0.1304 | 1.9 |
| 167 | 23.78 | 5.3 | 0.752 | 0.1393 | 1.4 |
| 168 | 23.92 | 5.2 | 0.707 | 0.1403 | 1.3 |
| 169 | 24.16 | 5.1 | 0.290 | 0.1726 | 0.2 |
| 170 | 24.30 | 5.1 | 0.323 | 0.1681 | 0.2 |
| 171 | 24.39 | 5.0 | 0.285 | 0.1704 | 0.2 |
| 172 | 24.49 | 5.0 | 0.271 | 0.1606 | 0.2 |
| 173 | 24.56 | 5.0 | 0.226 | 0.1780 | 0.1 |
| 174 | 24.63 | 4.9 | 0.215 | 0.1775 | 0.1 |
| 175 | 24.68 | 4.9 | 0.223 | 0.1741 | 0.1 |
| 176 | 24.81 | 4.9 | 0.220 | 0.1844 | 0.1 |
| 177 | 24.94 | 4.8 | 0.159 | 0.2593 | 0.0 |
| 178 | 25.09 | 4.8 | 0.315 | 0.2477 | 0.1 |
| 179 | 25.18 | 4.7 | 0.301 | 0.2882 | 0.1 |
| 180 | 25.30 | 4.7 | 0.415 | 0.2653 | 0.3 |

The heat capacity comes to 2.23 MJ/(m³ K), and the last column to 0.530 W/(m K). The mean mode moves at 0.35 km/s and has a width of 0.23 THz, against a mean spacing between branches of 25.47/180 = 0.14 THz. Weighted by the particle conductivity, the median speed is 2.44 km/s, the median lifetime 4.5 ps and the median mean free path 13 nm.

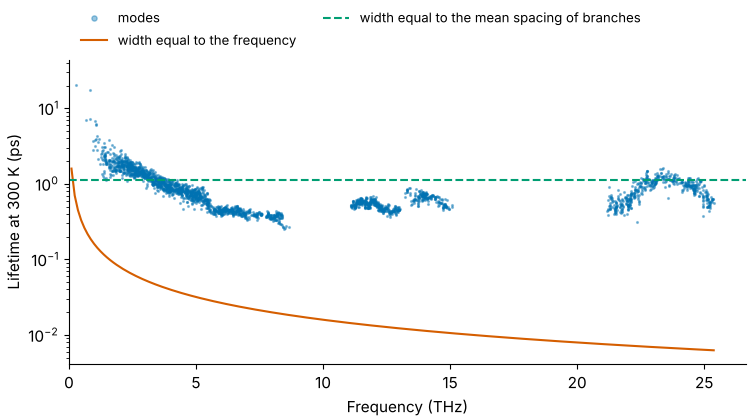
The lifetimes at 300 K of 2,500 modes of S790, picked at random from the mesh's distinct wave vectors. Modes below the dashed line overlap their neighbours, as do some above it where branches crowd. Below the solid line a mode would hardly oscillate, and none of those drawn lies there.

#### The conductivity

Conductivities are in W/(m K). x, y and z are the Cartesian axes in which the conventional cell's unit vectors are a = (1.000, −0.002, −0.003), b = (0.281, 0.960, −0.002), c = (0.148, 0.065, 0.987).

| T (K) | xx | yy | zz | yz | xz | xy | Mean as particles | Mean between branches | Mean in total | Width ÷ frequency, capped at 100%, mean by heat capacity |
| --- | --- | --- | --- | --- | --- | --- | --- | --- | --- | --- |
| 50 | 4.612 | 6.492 | 3.541 | −0.826 | −0.112 | 2.222 | 4.795 | 0.087 | 4.881 | 0.5% |
| 100 | 1.836 | 2.578 | 1.582 | −0.268 | −0.053 | 0.780 | 1.739 | 0.259 | 1.998 | 1.4% |
| 150 | 1.285 | 1.801 | 1.208 | −0.158 | −0.044 | 0.479 | 1.077 | 0.354 | 1.431 | 2.1% |
| 200 | 1.064 | 1.484 | 1.062 | −0.111 | −0.041 | 0.349 | 0.792 | 0.411 | 1.203 | 2.7% |
| 300 | 0.873 | 1.210 | 0.940 | −0.067 | −0.038 | 0.227 | 0.530 | 0.478 | 1.008 | 3.9% |
| 400 | 0.784 | 1.085 | 0.885 | −0.046 | −0.038 | 0.166 | 0.402 | 0.515 | 0.918 | 5.0% |
| 500 | 0.728 | 1.010 | 0.851 | −0.033 | −0.039 | 0.128 | 0.325 | 0.537 | 0.863 | 6.2% |
| 600 | 0.689 | 0.959 | 0.826 | −0.025 | −0.040 | 0.102 | 0.273 | 0.551 | 0.824 | 7.3% |
| 750 | 0.647 | 0.906 | 0.799 | −0.018 | −0.042 | 0.074 | 0.220 | 0.564 | 0.784 | 9.0% |
| 900 | 0.618 | 0.871 | 0.781 | −0.013 | −0.045 | 0.053 | 0.184 | 0.572 | 0.757 | 10.7% |

At 300 K the principal values are 0.759, 0.926 and 1.34, and the terms between branches give 47% of the mean. From 300 to 600 K the mean goes as T to the power −0.29, where particles with a classical heat capacity would give −1. The value at 50 K hangs on few modes, and is the least sure.

With the heat capacity C, the mean conductivity gives the diffusivity κ/C, which sets how fast a change of temperature spreads, and the effusivity √(κC), which sets how much heat a surface takes up.

| T (K) | κ (W/(m K)) | C (MJ/(m³ K)) | Diffusivity (mm²/s) | Effusivity (W √s/(m² K)) |
| --- | --- | --- | --- | --- |
| 100 | 2.00 | 1.23 | 1.63 | 1570 |
| 300 | 1.01 | 2.23 | 0.453 | 1500 |
| 600 | 0.824 | 2.63 | 0.314 | 1470 |

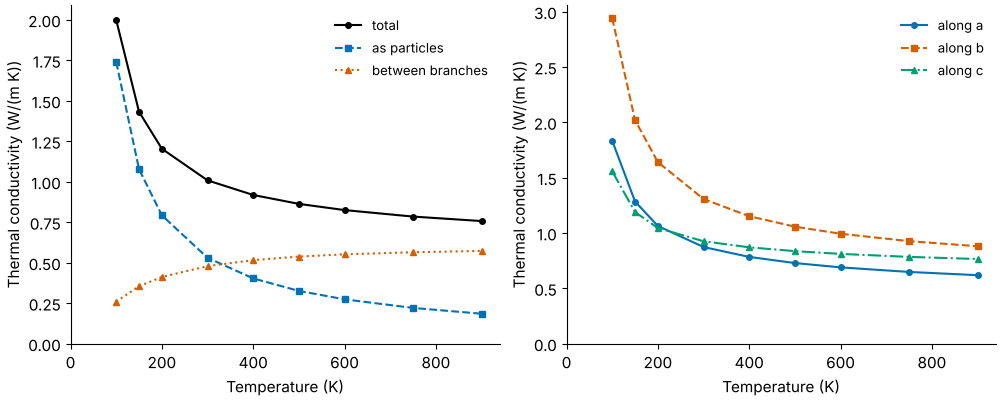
The lattice's thermal conductivity of S790, from the first run (on a mesh, with Lorentzian lines), as the mean over directions with its two parts (left), and in total along the conventional cell's axes (right).

#### Which phonons carry it

| Frequency (THz) | Particle conductivity at 300 K (mW/(m K)) |
| --- | --- |
| 0.00 to 1.27 | 362.9 |
| 1.27 to 2.55 | 101.1 |
| 2.55 to 3.82 | 19.7 |
| 3.82 to 5.10 | 12.4 |
| 5.10 to 6.37 | 4.2 |
| 6.37 to 7.64 | 2.8 |
| 7.64 to 8.92 | 1.7 |
| 8.92 to 10.19 | 0.0 |
| 10.19 to 11.47 | 0.2 |
| 11.47 to 12.74 | 1.1 |
| 12.74 to 14.01 | 2.2 |
| 14.01 to 15.29 | 5.6 |
| 15.29 to 16.56 | 0.0 |
| 16.56 to 17.84 | 0.0 |
| 17.84 to 19.11 | 0.0 |
| 19.11 to 20.38 | 0.0 |
| 20.38 to 21.66 | 0.5 |
| 21.66 to 22.93 | 2.8 |
| 22.93 to 24.21 | 10.9 |
| 24.21 to 25.48 | 1.5 |

| Mean free path up to (nm) | Share of the particle conductivity |
| --- | --- |
| 0.12 | 0.4% |
| 0.24 | 2.4% |
| 0.48 | 6.7% |
| 0.96 | 12.5% |
| 1.9 | 18.6% |
| 3.9 | 25.1% |
| 7.7 | 35.6% |
| 15 | 55.8% |
| 31 | 71.1% |
| 62 | 90.6% |

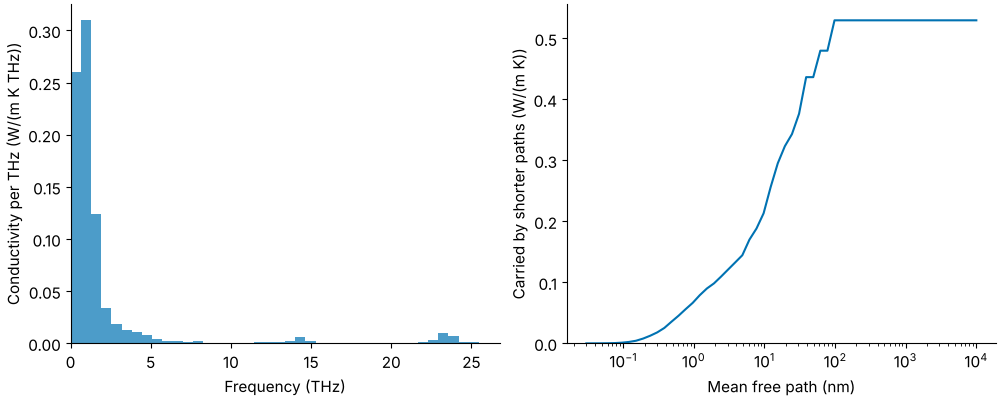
Which phonons of S790 carry the particle part of the conductivity at 300 K, by frequency (left) and accumulated over mean free path (right). Half of it comes from under 0.9 THz, and half from paths shorter than 13 nm.

Walls a distance L apart add a rate of about v/L to each mode. This is the mean conductivity with them, taking the terms between branches as unchanged, beside that of an isotopically pure crystal.

| T (K) | Large crystal | L = 10 nm | L = 30 nm | L = 100 nm | L = 1,000 nm | No isotopes |
| --- | --- | --- | --- | --- | --- | --- |
| 100 | 2.00 | 0.690 | 0.977 | 1.35 | 1.86 | 2.00 |
| 300 | 1.01 | 0.732 | 0.831 | 0.922 | 0.996 | 1.01 |
| 600 | 0.824 | 0.720 | 0.766 | 0.800 | 0.822 | 0.826 |

#### Convergence

At 300 K, as means over directions in W/(m K):

| Run | Wave vectors | Range of the constants (Å) | As particles | Between branches | Total |
| --- | --- | --- | --- | --- | --- |
| Main | 72 | 5.22 | 0.530 | 0.478 | 1.008 |
| Coarser mesh | 24 | 5.22 | 0.345 | 0.494 | 0.839 |
| Coarser mesh and shorter range | 24 | 4.28 | 0.334 | 0.494 | 0.828 |

The runs' differences give an error bar on the mean at 300 K. Where the finer mesh gives more, what a mesh misses is taken to go as its spacing.

| Source | Arithmetic | Change (W/(m K)) |
| --- | --- | --- |
| Mesh, carried on to an endless one | (1.008 − 0.839)/(∛(72/24) − 1) | 0.382 |
| Range of the constants | 0.828 − 0.839 | −0.011 |

The root of the sum of their squares is 0.382 W/(m K).

A finite mesh misses the longest sound waves, and relaxation times treat collisions that keep the crystal momentum as if they resisted the flow. Both tend to make the value too low, and leaving out four-phonon scattering and defects makes it too high.

### The polymorph's values

At 300 K the mean is 1.0 ± 0.4 W/(m K). That bar is the mean's alone, and covers the mesh and the range of the third-order constants, but those constants weren't tested against DFT for S790. It doesn't cover the harmonic supercell's size, four-phonon scattering, the shift of frequencies with temperature or defects, which may matter more.

At 300 K S790 conducts 0.872, 1.31 and 0.925 W/(m K) along its conventional axes a, b and c. Half of its particle part comes from mean free paths under 13 nm, and grains of 30 nm would bring the mean down to 0.831 W/(m K).

In S790 a coarser mesh changes the value at 300 K by −17%, so it isn't converged to better than that. With the force constants interpolated between the supercell's own wave vectors, S790 has imaginary modes down to 0.26i THz, which are left out of any sum that meets them. At q = (−1/12, 1/12, 1/6) in the conventional cell's reciprocal axes, interpolation gives 0.26i THz, and a supercell that holds that wave vector gives 0.46 THz. So that mode is an artefact of the interpolation. The potential has no spins, so magnetic order, its heat capacity and its coupling to the lattice are left out. For Cd in S790 44% of the rms force isn't harmonic at 300 K, so that element's motion is rough from there. No separate long-range electric term is added to the phonons, so the splitting of longitudinal from transverse optical modes is missing at Γ and rough near it. The values are for a perfect crystal, and assume that the phase survives at each temperature.



## Inelastic neutron scattering of polymorph S790

The phonons here are calculated in the learned interatomic potential that was used for the structure search.

A neutron that creates a phonon loses that phonon's energy, so the scattering at each momentum transfer Q maps the spectrum. For one mode of angular frequency ω and eigenvector e, the strength is |Σ b·exp(−Q·U·Q/2)·(Q·e)/√m|²·(n + 1)·ħ/(2ω). Σ runs over the primitive cell's N atoms, b is the natural element's coherent scattering length in pymatgen's table, U the atom's mean square displacement, m its mass and n the mode's occupation. The dynamical matrix is taken at Q with the atoms' positions in its phases, so e already holds the phase factor through which the atoms interfere. S(Q, E) is the sum of the strengths in an energy bin, averaged over the directions of Q, and divided by N and by the bin's width. Modes under 0.1 THz are left out.

### Polymorph S790

The phonons are the learned potential's, from a supercell of 480 atoms. In each of 40 shells of Q, 0.25 1/Å thick, 100 vectors were drawn at random. The table gives S(Q, E) in thousandths of fm² per meV and atom, averaged over ranges of Q in 1/Å. Empty rows are skipped. Below the optical modes the scattering comes from few of the vectors, and is the least sure. Warming fills the low modes, but its thermal factor also weakens every one-phonon line, so the warm spectrum can lie under the cold one at high energies.

| Energy (meV) | 20 K, Q 0 to 2 | 20 K, Q 2 to 4 | 20 K, Q 4 to 6 | 20 K, Q 6 to 8 | 20 K, Q 8 to 10 | 300 K, Q 2 to 10 |
| --- | --- | --- | --- | --- | --- | --- |
| 0.0 to 2.6 | 0.2 | 7.4 | 20.2 | 131.4 | 55.6 | 439.5 |
| 2.6 to 5.2 | 0.9 | 13.2 | 39.5 | 55.4 | 93.9 | 203.0 |
| 5.2 to 7.8 | 2.6 | 27.6 | 82.8 | 143.6 | 218.5 | 322.9 |
| 7.8 to 10.4 | 3.9 | 39.1 | 113.4 | 179.3 | 285.2 | 321.2 |
| 10.4 to 13.0 | 3.6 | 32.6 | 95.3 | 159.6 | 248.6 | 229.4 |
| 13.0 to 15.6 | 4.0 | 28.9 | 96.2 | 151.9 | 235.3 | 186.0 |
| 15.6 to 18.3 | 4.6 | 26.7 | 84.8 | 137.7 | 205.7 | 148.2 |
| 18.3 to 20.9 | 4.9 | 26.9 | 82.5 | 134.1 | 201.3 | 131.4 |
| 20.9 to 23.5 | 3.3 | 21.2 | 60.7 | 106.4 | 156.2 | 92.7 |
| 23.5 to 26.1 | 2.6 | 24.6 | 67.4 | 112.3 | 158.6 | 89.1 |
| 26.1 to 28.7 | 2.2 | 21.8 | 55.2 | 96.8 | 141.4 | 74.7 |
| 28.7 to 31.3 | 1.5 | 11.5 | 31.5 | 51.8 | 72.2 | 38.5 |
| 31.3 to 33.9 | 1.4 | 10.1 | 26.6 | 45.4 | 66.3 | 31.6 |
| 33.9 to 36.5 | 1.0 | 6.0 | 14.3 | 26.6 | 34.2 | 17.1 |
| 44.3 to 46.9 | 0.8 | 5.3 | 12.6 | 22.8 | 34.1 | 13.2 |
| 46.9 to 49.6 | 2.7 | 15.9 | 41.7 | 73.9 | 107.1 | 42.3 |
| 49.6 to 52.2 | 2.0 | 11.5 | 27.6 | 52.0 | 73.7 | 30.0 |
| 52.2 to 54.8 | 1.0 | 5.8 | 13.6 | 25.4 | 38.8 | 15.3 |
| 54.8 to 57.4 | 0.7 | 5.3 | 12.6 | 23.2 | 36.3 | 13.2 |
| 57.4 to 60.0 | 1.0 | 6.5 | 16.8 | 30.0 | 45.1 | 17.3 |
| 60.0 to 62.6 | 0.6 | 3.0 | 7.3 | 13.9 | 21.8 | 8.1 |
| 62.6 to 65.2 | 0.0 | 0.0 | 0.0 | 0.0 | 0.0 | 0.0 |
| 86.1 to 88.7 | 0.2 | 2.0 | 4.4 | 8.6 | 12.5 | 4.7 |
| 88.7 to 91.3 | 0.7 | 6.5 | 13.4 | 25.6 | 36.7 | 14.1 |
| 91.3 to 93.9 | 0.6 | 5.7 | 11.8 | 22.8 | 32.2 | 12.3 |
| 93.9 to 96.5 | 0.5 | 4.2 | 9.3 | 18.2 | 26.2 | 9.7 |
| 96.5 to 99.1 | 0.4 | 3.5 | 7.1 | 14.1 | 20.8 | 7.6 |
| 99.1 to 101.7 | 1.0 | 4.6 | 10.1 | 20.1 | 28.8 | 10.8 |
| 101.7 to 104.3 | 1.1 | 4.9 | 10.8 | 22.0 | 31.2 | 11.4 |
| 104.3 to 106.9 | 0.2 | 0.8 | 1.8 | 3.9 | 5.3 | 1.9 |

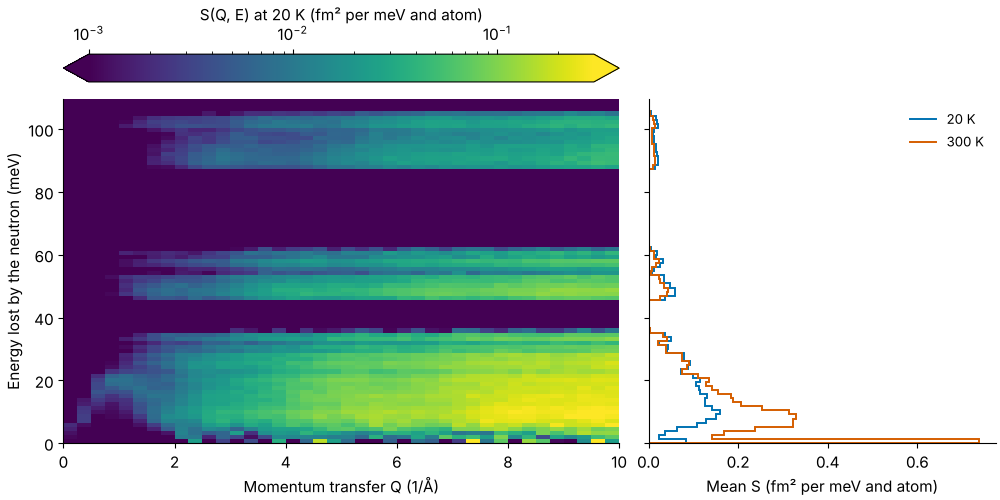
The coherent one-phonon scattering by a powder of S790 at 20 K (left, on a logarithmic scale), and its mean over Q from 2 to 10 1/Å at two temperatures (right). The speckle comes from sampling 100 vectors in each shell of Q.

These are the peaks of the mean spectrum at 20 K. A peak is a bin, 1.30 meV wide, that stands over three combined standard errors above the dip between it and any higher one. The search starts after the first bin that lies wholly above 0.1 THz, and at most the ten highest are listed.

| Energy (meV) | THz | S (fm² per meV and atom) | Standard error of S over ten batches of directions |
| --- | --- | --- | --- |
| 9.8 | 2.37 | 0.1589 | ±0.0024 |
| 20.2 | 4.89 | 0.1157 | ±0.0023 |
| 25.4 | 6.15 | 0.0935 | ±0.0014 |
| 33.3 | 8.04 | 0.0501 | ±0.0012 |
| 48.9 | 11.83 | 0.0599 | ±0.0008 |
| 58.0 | 14.03 | 0.0328 | ±0.0006 |
| 90.6 | 21.92 | 0.0210 | ±0.0004 |
| 101.1 | 24.44 | 0.0202 | ±0.0002 |

### Limits

As a test, six supercells were drawn from the harmonic phonons' own distribution of displacements, with zero-point motion. This is the rms force that the harmonic constants miss in them, as a share of the whole, at the first of 100, 300 and 600 K where it passes 40%. A large share need not shift an element's mean frequency much.

| T (K) | All atoms of S790 | O | Se | Sr | Cd | Eu |
| --- | --- | --- | --- | --- | --- | --- |
| 300 | 25% | 26% | 22% | 31% | 44% | 30% |

The bars cover the sampling alone. Incoherent scattering, absorption, scattering by several phonons and the modes' widths are left out, as is which Q and E an instrument can reach. With the force constants interpolated between the supercell's own wave vectors, S790 has imaginary modes down to 0.26i THz, which are left out of any sum that meets them. At q = (−1/12, 1/12, 1/6) in the conventional cell's reciprocal axes, interpolation gives 0.26i THz, and a supercell that holds that wave vector gives 0.46 THz. So that mode is an artefact of the interpolation. For Cd in S790 44% of the rms force isn't harmonic at 300 K, so that element's motion is rough from there. No separate long-range electric term is added to the phonons, so the splitting of longitudinal from transverse optical modes is missing at Γ and rough near it. Neutrons are strongly absorbed by natural Cd and Eu, and that absorption is left out. The potential has no spins, and magnetic scattering is left out. The scattering length of Cd is complex and depends on energy, and one real number is used for it. The scattering length of Eu is complex and depends on energy, and one real number is used for it.

## Powder patterns and thermal motion of polymorph S790

DFT here is VASP in r²SCAN+rVV10.

The phonons here are calculated in the learned interatomic potential that was used for the structure search.

A powder pattern is how a laboratory would recognise the phase. The lines' places follow from the cell by Bragg's law, λ = 2d sin θ, and their strengths from the structure factor F = Σ f·exp(−2π² g·U·g)·exp(2πi g·r), summed over the atoms. Here g is the reciprocal vector of length 1/d, r an atom's place, U its tensor of mean square displacements, and f its scattering strength. For X-rays f starts at the atomic number and falls with sin θ/λ, and for neutrons it's a fixed length, which doesn't grow with the atomic number. Both come from standard tables for neutral, natural atoms. The wavelength is set to λ = 1.5406 Å (copper Kα₁) throughout.

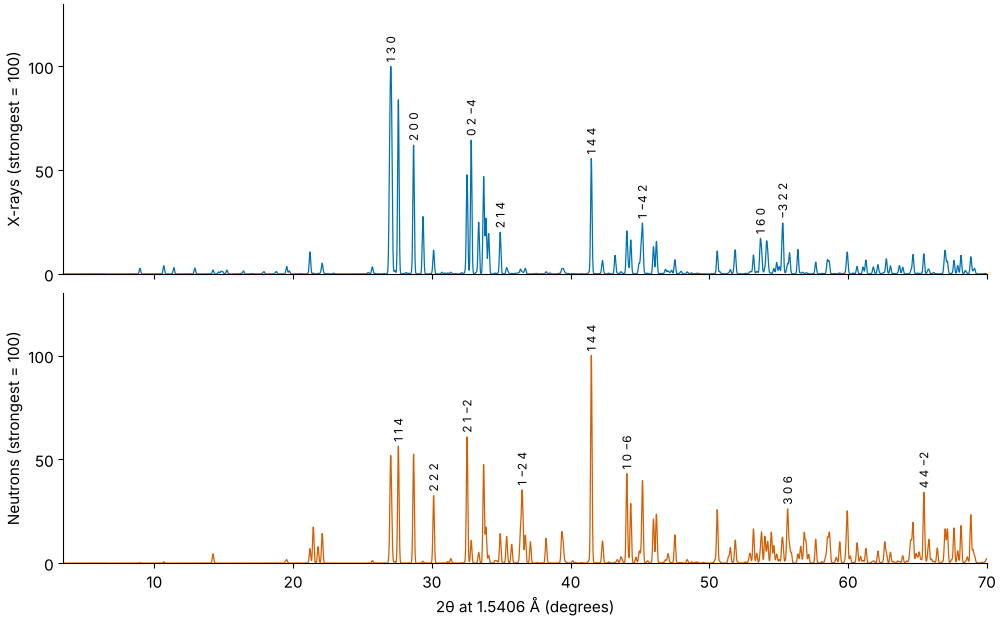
The calculated powder pattern of S790, for X-rays (top) and neutrons (bottom). Lines are given a full width of 0.12°, and some strong peaks are labelled, in the conventional cell of S790, by the reflection that adds the most at their top.

### Polymorph S790

DFT's static cell, in P1, has a = 6.499, b = 10.238 and c = 13.836 Å, with α = 83.9°, β = 81.3° and γ = 73.7°. The thermal strain comes from the learned potential's phonons in twelve strained cells. To first order it is the elastic compliance times Σ E·γ/V, where E is a mode's energy with its zero-point part, γ its Grüneisen tensor and V the volume. At 300 K that gives 0.68%, 0.62% and 0.52% along a, b and c. The cell then has a = 6.544, b = 10.302 and c = 13.907 Å, with α = 83.6°, β = 80.7° and γ = 73.6°, which is 1.6% larger in volume. The fractional coordinates are left as DFT's.

#### Thermal motion

An atom of mass m has U = Σ E·e·e*/(m·ω²), averaged over the mesh's wave vectors and summed over the branches, where E is a mode's energy with its zero-point part and e the atom's part of its eigenvector. These come from the learned potential's harmonic phonons, on a mesh of 10×6×4. A finite mesh misses a little of the longest waves' motion. At 300 K the distinct sites have the following, in Å², with B = 8π²U for the mean.

| Element and Wyckoff letter | x | y | z | Least U | Middle | Greatest | Mean U | B |
| --- | --- | --- | --- | --- | --- | --- | --- | --- |
| O a | 0.1946 | 0.1969 | 0.8420 | 0.0084 | 0.0120 | 0.0302 | 0.0169 | 1.33 |
| O a | 0.1081 | 0.4408 | 0.6880 | 0.0082 | 0.0112 | 0.0233 | 0.0142 | 1.12 |
| O a | 0.7942 | 0.6207 | 0.8260 | 0.0073 | 0.0136 | 0.0196 | 0.0135 | 1.07 |
| O a | 0.7740 | 0.4606 | 0.5052 | 0.0080 | 0.0116 | 0.0211 | 0.0136 | 1.07 |
| O a | 0.6238 | 0.3850 | 0.7830 | 0.0080 | 0.0176 | 0.0249 | 0.0168 | 1.33 |
| O a | 0.3687 | 0.2702 | 0.5622 | 0.0085 | 0.0136 | 0.0250 | 0.0157 | 1.24 |
| O a | 0.1508 | 0.9061 | 0.7044 | 0.0076 | 0.0113 | 0.0133 | 0.0107 | 0.84 |
| O a | 0.1888 | 0.0487 | 0.5147 | 0.0075 | 0.0129 | 0.0175 | 0.0126 | 1.00 |
| O a | 0.8759 | 0.2280 | 0.6471 | 0.0077 | 0.0123 | 0.0229 | 0.0143 | 1.13 |
| O a | 0.7724 | 0.1150 | 0.8210 | 0.0074 | 0.0121 | 0.0248 | 0.0148 | 1.17 |
| O a | 0.5882 | 0.0031 | 0.6686 | 0.0081 | 0.0113 | 0.0169 | 0.0121 | 0.95 |
| O a | 0.3962 | 0.9343 | 0.8901 | 0.0092 | 0.0149 | 0.0239 | 0.0160 | 1.26 |
| O a | 0.2137 | 0.5363 | 0.5038 | 0.0082 | 0.0117 | 0.0227 | 0.0142 | 1.12 |
| O a | 0.1861 | 0.7190 | 0.8491 | 0.0075 | 0.0131 | 0.0183 | 0.0130 | 1.02 |
| O a | 0.8061 | 0.9447 | 0.4916 | 0.0073 | 0.0131 | 0.0156 | 0.0120 | 0.95 |
| O a | 0.8406 | 0.7562 | 0.6351 | 0.0077 | 0.0116 | 0.0130 | 0.0107 | 0.85 |
| O a | 0.5953 | 0.7237 | 0.4526 | 0.0077 | 0.0140 | 0.0174 | 0.0130 | 1.03 |
| O a | 0.3990 | 0.6578 | 0.6724 | 0.0087 | 0.0114 | 0.0187 | 0.0129 | 1.02 |
| O a | 0.1480 | 0.2484 | 0.3743 | 0.0076 | 0.0116 | 0.0137 | 0.0110 | 0.87 |
| O a | 0.1826 | 0.3881 | 0.1848 | 0.0075 | 0.0127 | 0.0173 | 0.0125 | 0.99 |
| O a | 0.8745 | 0.5728 | 0.3230 | 0.0079 | 0.0105 | 0.0175 | 0.0119 | 0.94 |
| O a | 0.8414 | 0.4326 | 0.9702 | 0.0074 | 0.0117 | 0.0131 | 0.0108 | 0.85 |
| O a | 0.8081 | 0.2810 | 0.1561 | 0.0072 | 0.0128 | 0.0155 | 0.0118 | 0.93 |
| O a | 0.3824 | 0.3289 | 0.0066 | 0.0089 | 0.0127 | 0.0202 | 0.0139 | 1.10 |
| O a | 0.1964 | 0.8647 | 0.1761 | 0.0084 | 0.0123 | 0.0310 | 0.0173 | 1.36 |
| O a | 0.1547 | 0.0861 | 0.0262 | 0.0080 | 0.0113 | 0.0345 | 0.0179 | 1.42 |
| O a | 0.8493 | 0.0983 | 0.3015 | 0.0074 | 0.0114 | 0.0126 | 0.0105 | 0.83 |
| O a | 0.5910 | 0.3418 | 0.3341 | 0.0079 | 0.0114 | 0.0177 | 0.0123 | 0.97 |
| O a | 0.6124 | 0.0435 | 0.1242 | 0.0074 | 0.0149 | 0.0202 | 0.0142 | 1.12 |
| O a | 0.3871 | 0.0024 | 0.3353 | 0.0087 | 0.0116 | 0.0194 | 0.0133 | 1.05 |
| O a | 0.1450 | 0.5787 | 0.0406 | 0.0078 | 0.0113 | 0.0153 | 0.0114 | 0.90 |
| O a | 0.1545 | 0.7613 | 0.3604 | 0.0077 | 0.0115 | 0.0290 | 0.0161 | 1.27 |
| O a | 0.8707 | 0.9076 | 0.9804 | 0.0077 | 0.0108 | 0.0156 | 0.0114 | 0.90 |
| O a | 0.7865 | 0.7764 | 0.1515 | 0.0077 | 0.0118 | 0.0233 | 0.0143 | 1.13 |
| O a | 0.5795 | 0.6729 | 0.0052 | 0.0083 | 0.0117 | 0.0189 | 0.0130 | 1.02 |
| O a | 0.3962 | 0.6022 | 0.2281 | 0.0091 | 0.0150 | 0.0198 | 0.0146 | 1.16 |
| Se a | 0.6590 | 0.2315 | 0.7342 | 0.0068 | 0.0078 | 0.0100 | 0.0082 | 0.65 |
| Se a | 0.3442 | 0.0949 | 0.9281 | 0.0070 | 0.0077 | 0.0095 | 0.0081 | 0.64 |
| Se a | 0.6435 | 0.8831 | 0.5831 | 0.0068 | 0.0076 | 0.0080 | 0.0075 | 0.59 |
| Se a | 0.3482 | 0.7798 | 0.7564 | 0.0068 | 0.0075 | 0.0086 | 0.0077 | 0.61 |
| Se a | 0.6399 | 0.5543 | 0.9189 | 0.0071 | 0.0078 | 0.0080 | 0.0076 | 0.60 |
| Se a | 0.3234 | 0.4317 | 0.5983 | 0.0073 | 0.0082 | 0.0092 | 0.0082 | 0.65 |
| Se a | 0.6482 | 0.2204 | 0.2502 | 0.0070 | 0.0074 | 0.0078 | 0.0074 | 0.58 |
| Se a | 0.3430 | 0.1170 | 0.4227 | 0.0068 | 0.0076 | 0.0089 | 0.0078 | 0.61 |
| Se a | 0.6583 | 0.8939 | 0.0693 | 0.0066 | 0.0079 | 0.0085 | 0.0077 | 0.61 |
| Se a | 0.3458 | 0.7649 | 0.2628 | 0.0070 | 0.0081 | 0.0091 | 0.0081 | 0.64 |
| Se a | 0.6588 | 0.5641 | 0.4116 | 0.0069 | 0.0078 | 0.0082 | 0.0076 | 0.60 |
| Se a | 0.3416 | 0.4493 | 0.0896 | 0.0071 | 0.0071 | 0.0091 | 0.0078 | 0.61 |
| Sr a | 0.1843 | 0.4664 | 0.8602 | 0.0084 | 0.0094 | 0.0119 | 0.0099 | 0.78 |
| Sr a | 0.8043 | 0.2004 | 0.4774 | 0.0075 | 0.0086 | 0.0117 | 0.0093 | 0.73 |
| Sr a | 0.7884 | 0.1925 | 0.9831 | 0.0082 | 0.0089 | 0.0125 | 0.0099 | 0.78 |
| Sr a | 0.7897 | 0.8609 | 0.3141 | 0.0083 | 0.0094 | 0.0125 | 0.0101 | 0.79 |
| Cd a | 0.2133 | 0.1272 | 0.6819 | 0.0094 | 0.0107 | 0.0130 | 0.0110 | 0.87 |
| Cd a | 0.7684 | 0.5352 | 0.6583 | 0.0091 | 0.0112 | 0.0130 | 0.0111 | 0.88 |
| Cd a | 0.2193 | 0.4662 | 0.3489 | 0.0085 | 0.0106 | 0.0128 | 0.0107 | 0.84 |
| Cd a | 0.2100 | 0.7990 | 0.0170 | 0.0087 | 0.0110 | 0.0141 | 0.0113 | 0.89 |
| Eu a | 0.8058 | 0.8655 | 0.8080 | 0.0078 | 0.0081 | 0.0110 | 0.0090 | 0.71 |
| Eu a | 0.1898 | 0.7973 | 0.5299 | 0.0078 | 0.0081 | 0.0116 | 0.0092 | 0.72 |
| Eu a | 0.1953 | 0.1355 | 0.1944 | 0.0079 | 0.0084 | 0.0117 | 0.0094 | 0.74 |
| Eu a | 0.8035 | 0.5299 | 0.1464 | 0.0075 | 0.0092 | 0.0104 | 0.0090 | 0.71 |

| T (K) | Mean U of O | Mean U of Se | Mean U of Sr | Mean U of Cd | Mean U of Eu |
| --- | --- | --- | --- | --- | --- |
| 0 | 0.0041 | 0.0015 | 0.0018 | 0.0017 | 0.0014 |
| 100 | 0.0060 | 0.0030 | 0.0036 | 0.0040 | 0.0033 |
| 200 | 0.0096 | 0.0053 | 0.0066 | 0.0074 | 0.0062 |
| 300 | 0.0135 | 0.0078 | 0.0098 | 0.0110 | 0.0091 |
| 400 | 0.0175 | 0.0103 | 0.0130 | 0.0146 | 0.0121 |
| 600 | 0.0258 | 0.0154 | 0.0193 | 0.0219 | 0.0181 |
| 900 | 0.0384 | 0.0230 | 0.0289 | 0.0327 | 0.0271 |

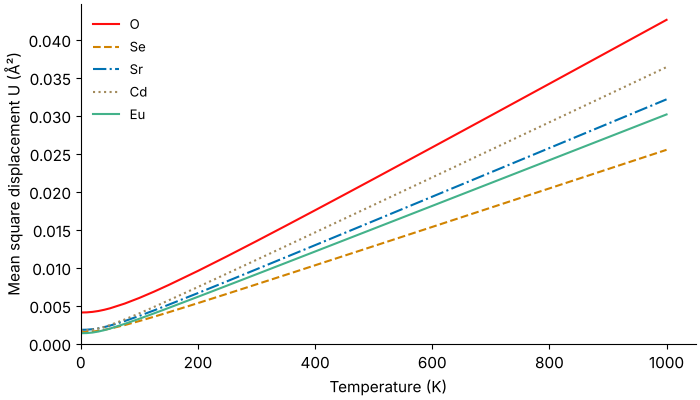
The harmonic mean square displacement along one direction in S790, averaged over directions and over each element's atoms. What remains at 0 K is zero-point motion.

#### The strongest X-ray line, worked through

For 1 1 4, d = 3.2308 Å, so 2θ = 27.59° and sin θ/λ = 0.1548 per Å. Each element's sum is over its atoms in the calculated cell of 60, and holds their phases and thermal factors.

| Element | f (electrons) | Sum, real part | Imaginary part |
| --- | --- | --- | --- |
| O | 6.39 | 4.929 | 0.238 |
| Se | 28.95 | 6.973 | 0.171 |
| Sr | 31.95 | 3.333 | −1.022 |
| Cd | 41.64 | 3.518 | 0.963 |
| Eu | 54.88 | 3.204 | 0.190 |

Adding f times each sum gives |F| = 662.6 electrons. The line's strength is |F|² times the number of equivalent reflections, 2, times the Lorentz and polarisation factor (1 + cos²2θ)/(sin²θ·cos θ) = 32.3. Neutrons have the same form without the factor 1 + cos²2θ.

#### Lines

From 2θ = 3.1° to 70°, 177 distinct reflections reach 1% of the strongest for X-rays or for neutrons. These are the 150 strongest. Reflections that overlap are listed apart.

| h k l | d (Å) | 2θ (°) | Equivalents | X-ray F (electrons) | X-ray strength (strongest = 100) | Neutron F (fm) | Neutron strength (strongest = 100) |
| --- | --- | --- | --- | --- | --- | --- | --- |
| 0 1 0 | 9.8592 | 8.96 | 2 | 37.7 | 3.3 | 3.2 | 0.2 |
| 0 1 1 | 8.2756 | 10.68 | 2 | 54.3 | 4.7 | 6.3 | 0.7 |
| 0 1 −1 | 7.7521 | 11.41 | 2 | 50.6 | 3.6 | 1.8 | 0.0 |
| 0 0 2 | 6.8466 | 12.92 | 2 | 55.5 | 3.4 | 0.8 | 0.0 |
| 1 0 0 | 6.2189 | 14.23 | 2 | 50.1 | 2.3 | 21.9 | 4.5 |
| 0 1 2 | 5.8142 | 15.23 | 2 | 53.5 | 2.2 | 2.0 | 0.0 |
| 1 0 −1 | 5.3926 | 16.43 | 2 | 51.0 | 1.7 | 2.7 | 0.1 |
| 0 2 −1 | 4.5397 | 19.54 | 2 | 95.4 | 4.3 | 18.0 | 1.6 |
| 1 1 −2 | 4.1842 | 21.22 | 2 | 179.3 | 12.7 | 40.4 | 7.0 |
| 0 2 2 | 4.1378 | 21.46 | 2 | 34.8 | 0.5 | 64.6 | 17.5 |
| 1 2 2 | 4.0732 | 21.80 | 2 | 22.6 | 0.2 | 44.2 | 8.0 |
| 1 −1 2 | 4.0189 | 22.10 | 2 | 128.8 | 6.0 | 60.3 | 14.4 |
| 1 0 −3 | 3.4616 | 25.71 | 2 | 121.5 | 3.9 | 20.2 | 1.2 |
| 0 1 4 | 3.3052 | 26.95 | 2 | 437.5 | 45.8 | 41.5 | 4.7 |
| 1 3 0 | 3.2959 | 27.03 | 2 | 594.7 | 84.1 | 131.2 | 46.3 |
| 0 3 0 | 3.2864 | 27.11 | 2 | 527.9 | 65.8 | 71.7 | 13.8 |
| 2 1 1 | 3.2610 | 27.33 | 2 | 91.5 | 1.9 | 17.0 | 0.8 |
| 1 1 4 | 3.2308 | 27.59 | 2 | 662.6 | 100.0 | 147.8 | 56.6 |
| 2 0 0 | 3.1095 | 28.69 | 2 | 592.9 | 73.7 | 148.0 | 52.7 |
| −1 2 2 | 3.0394 | 29.36 | 2 | 406.0 | 32.9 | 19.9 | 0.9 |
| 2 2 2 | 2.9637 | 30.13 | 2 | 267.0 | 13.4 | 121.8 | 32.5 |
| 2 2 −1 | 2.8494 | 31.37 | 2 | 76.6 | 1.0 | 32.8 | 2.2 |
| 2 1 −2 | 2.7494 | 32.54 | 2 | 594.4 | 56.5 | 178.6 | 60.5 |
| 0 2 −4 | 2.7253 | 32.84 | 2 | 700.0 | 76.8 | 76.7 | 11.0 |
| −1 1 4 | 2.6823 | 33.38 | 2 | 440.4 | 29.3 | 53.6 | 5.2 |
| 2 −1 2 | 2.6548 | 33.73 | 2 | 609.6 | 54.9 | 163.4 | 47.4 |
| 2 3 0 | 2.6422 | 33.90 | 2 | 464.3 | 31.5 | 98.8 | 17.1 |
| 1 −3 0 | 2.6276 | 34.09 | 2 | 400.4 | 23.2 | 46.7 | 3.8 |
| 2 1 4 | 2.5668 | 34.93 | 2 | 417.4 | 23.9 | 92.4 | 14.2 |
| 1 2 −4 | 2.5343 | 35.39 | 2 | 161.8 | 3.5 | 88.8 | 12.8 |
| 1 3 −3 | 2.5092 | 35.76 | 2 | 49.8 | 0.3 | 75.6 | 9.1 |
| 0 2 5 | 2.4672 | 36.39 | 2 | 138.1 | 2.4 | 99.4 | 15.2 |
| 1 −2 4 | 2.4597 | 36.50 | 2 | 78.9 | 0.8 | 136.9 | 28.8 |
| 0 4 1 | 2.4554 | 36.57 | 2 | 53.4 | 0.4 | 85.8 | 11.3 |
| 1 −1 5 | 2.4443 | 36.74 | 2 | 158.8 | 3.1 | 94.2 | 13.4 |
| 2 0 −3 | 2.4210 | 37.11 | 2 | 17.5 | 0.0 | 83.5 | 10.4 |
| 2 −2 1 | 2.3522 | 38.23 | 2 | 103.0 | 1.2 | 91.9 | 11.9 |
| 1 4 −2 | 2.2872 | 39.36 | 2 | 151.3 | 2.4 | 99.0 | 13.1 |
| 0 0 6 | 2.2822 | 39.45 | 2 | 126.8 | 1.7 | 74.0 | 7.3 |
| 1 4 4 | 2.1744 | 41.50 | 2 | 840.2 | 66.1 | 286.6 | 100.0 |
| 3 2 2 | 2.1362 | 42.27 | 2 | 217.8 | 4.3 | 61.3 | 4.4 |
| 2 3 −3 | 2.1339 | 42.32 | 2 | 221.5 | 4.4 | 79.1 | 7.4 |
| 2 2 −4 | 2.0921 | 43.21 | 2 | 352.5 | 10.6 | 21.1 | 0.5 |
| −1 4 1 | 2.0847 | 43.37 | 2 | 73.8 | 0.5 | 37.6 | 1.6 |
| 3 0 0 | 2.0730 | 43.63 | 2 | 113.7 | 1.1 | 47.8 | 2.5 |
| 1 0 −6 | 2.0539 | 44.05 | 2 | 543.4 | 24.2 | 197.6 | 42.8 |
| −2 1 4 | 2.0492 | 44.16 | 2 | 215.6 | 3.8 | 29.3 | 0.9 |
| 2 4 −2 | 2.0415 | 44.34 | 2 | 491.1 | 19.5 | 162.9 | 28.8 |
| 1 5 2 | 2.0252 | 44.71 | 2 | 24.5 | 0.0 | 50.8 | 2.8 |
| 3 3 0 | 2.0156 | 44.94 | 2 | 270.8 | 5.7 | 53.3 | 3.0 |
| 1 3 6 | 2.0141 | 44.97 | 2 | 46.9 | 0.2 | 54.5 | 3.1 |
| 2 −2 4 | 2.0095 | 45.08 | 2 | 432.8 | 14.6 | 58.5 | 3.6 |
| 1 −4 2 | 2.0051 | 45.18 | 2 | 521.5 | 21.0 | 180.4 | 34.1 |
| 2 −3 0 | 2.0049 | 45.19 | 2 | 281.0 | 6.1 | 70.9 | 5.3 |
| 2 0 6 | 1.9725 | 45.97 | 2 | 456.6 | 15.5 | 144.2 | 21.2 |
| 3 1 −2 | 1.9643 | 46.18 | 2 | 395.1 | 11.5 | 125.9 | 16.0 |
| 3 1 4 | 1.9632 | 46.21 | 2 | 325.5 | 7.8 | 90.4 | 8.2 |
| 0 3 6 | 1.9381 | 46.84 | 2 | 179.8 | 2.3 | 36.9 | 1.3 |
| 0 5 2 | 1.9305 | 47.03 | 2 | 139.1 | 1.4 | 64.0 | 4.0 |
| 2 5 2 | 1.9209 | 47.28 | 2 | 170.5 | 2.0 | 13.9 | 0.2 |
| 3 −1 2 | 1.9119 | 47.52 | 2 | 341.8 | 8.1 | 118.4 | 13.5 |
| 2 1 7 | 1.8092 | 50.40 | 2 | 70.1 | 0.3 | 43.0 | 1.6 |
| −1 4 4 | 1.8035 | 50.57 | 2 | 468.6 | 13.2 | 171.5 | 25.5 |
| 0 2 −7 | 1.7768 | 51.38 | 2 | 87.4 | 0.4 | 60.9 | 3.1 |
| 0 4 −5 | 1.7724 | 51.52 | 2 | 198.3 | 2.3 | 93.7 | 7.4 |
| 1 3 −6 | 1.7634 | 51.80 | 2 | 213.5 | 2.6 | 29.6 | 0.7 |
| 3 4 4 | 1.7612 | 51.87 | 2 | 462.6 | 12.1 | 113.8 | 10.8 |
| −2 2 5 | 1.7280 | 52.94 | 2 | 144.7 | 1.1 | 68.4 | 3.8 |
| −1 3 6 | 1.7209 | 53.18 | 2 | 449.2 | 10.8 | 143.8 | 16.5 |
| 3 4 −2 | 1.7139 | 53.42 | 2 | 154.3 | 1.3 | 76.9 | 4.7 |
| 1 6 0 | 1.7064 | 53.67 | 2 | 581.1 | 17.7 | 71.4 | 4.0 |
| −1 5 2 | 1.7036 | 53.77 | 2 | 471.4 | 11.6 | 135.0 | 14.3 |
| 1 2 −7 | 1.6966 | 54.00 | 2 | 234.1 | 2.8 | 127.3 | 12.6 |
| 1 2 8 | 1.6931 | 54.12 | 2 | 563.4 | 16.3 | 63.5 | 3.1 |
| 3 5 2 | 1.6905 | 54.21 | 2 | 436.0 | 9.7 | 112.5 | 9.8 |
| 3 2 −4 | 1.6832 | 54.47 | 2 | 63.3 | 0.2 | 139.3 | 14.9 |
| 2 −4 2 | 1.6782 | 54.65 | 2 | 234.6 | 2.8 | 104.5 | 8.3 |
| 1 5 −4 | 1.6723 | 54.85 | 2 | 362.8 | 6.6 | 75.8 | 4.4 |
| 0 1 −8 | 1.6672 | 55.04 | 2 | 290.5 | 4.2 | 42.7 | 1.4 |
| 3 3 6 | 1.6616 | 55.24 | 2 | 455.6 | 10.2 | 106.2 | 8.5 |
| 0 5 −4 | 1.6600 | 55.30 | 2 | 441.6 | 9.5 | 69.0 | 3.6 |
| −3 2 2 | 1.6596 | 55.31 | 2 | 548.4 | 14.7 | 55.5 | 2.3 |
| 1 −4 5 | 1.6589 | 55.33 | 2 | 33.2 | 0.1 | 47.0 | 1.7 |
| 0 2 8 | 1.6526 | 55.57 | 2 | 161.3 | 1.3 | 64.9 | 3.1 |
| 3 0 6 | 1.6504 | 55.64 | 2 | 331.3 | 5.3 | 182.3 | 24.6 |
| 2 6 0 | 1.6479 | 55.74 | 2 | 56.2 | 0.2 | 58.0 | 2.5 |
| 1 −1 8 | 1.6466 | 55.78 | 2 | 496.1 | 11.8 | 95.4 | 6.7 |
| 0 6 0 | 1.6432 | 55.91 | 2 | 65.1 | 0.2 | 81.3 | 4.9 |
| 4 2 2 | 1.6305 | 56.38 | 2 | 547.0 | 14.0 | 77.3 | 4.3 |
| 3 5 −1 | 1.6265 | 56.53 | 2 | 57.3 | 0.2 | 49.9 | 1.8 |
| 2 6 3 | 1.6250 | 56.59 | 2 | 91.1 | 0.4 | 98.8 | 7.0 |
| 3 −2 4 | 1.6185 | 56.84 | 2 | 26.9 | 0.0 | 139.9 | 14.1 |
| 2 2 8 | 1.6154 | 56.96 | 2 | 23.8 | 0.0 | 102.7 | 7.5 |
| 2 4 −5 | 1.6151 | 56.97 | 2 | 90.0 | 0.4 | 60.8 | 2.6 |
| 2 4 7 | 1.6103 | 57.16 | 2 | 17.6 | 0.0 | 76.3 | 4.1 |
| 2 3 −6 | 1.5973 | 57.67 | 2 | 390.6 | 6.8 | 128.1 | 11.5 |
| 4 3 0 | 1.5797 | 58.37 | 2 | 38.1 | 0.1 | 58.5 | 2.4 |
| 1 1 −8 | 1.5764 | 58.50 | 2 | 409.4 | 7.2 | 118.3 | 9.6 |
| 3 1 −5 | 1.5752 | 58.55 | 2 | 142.5 | 0.9 | 58.8 | 2.4 |
| 3 1 7 | 1.5740 | 58.60 | 2 | 19.7 | 0.0 | 50.2 | 1.7 |
| 2 5 −4 | 1.5734 | 58.63 | 2 | 383.4 | 6.3 | 99.5 | 6.8 |
| 4 2 −1 | 1.5720 | 58.68 | 2 | 147.1 | 0.9 | 112.1 | 8.6 |
| 2 −2 7 | 1.5607 | 59.15 | 2 | 20.6 | 0.0 | 62.4 | 2.6 |
| 4 0 0 | 1.5547 | 59.40 | 2 | 99.5 | 0.4 | 123.3 | 10.2 |
| 1 −5 4 | 1.5431 | 59.89 | 2 | 336.5 | 4.6 | 123.9 | 10.2 |
| 2 −3 6 | 1.5417 | 59.95 | 2 | 494.4 | 10.0 | 171.7 | 19.5 |
| 4 0 3 | 1.5370 | 60.16 | 2 | 25.5 | 0.0 | 71.5 | 3.4 |
| 2 −1 8 | 1.5257 | 60.65 | 2 | 304.7 | 3.7 | 109.0 | 7.7 |
| −2 1 7 | 1.5245 | 60.70 | 2 | 14.9 | 0.0 | 51.3 | 1.7 |
| 3 −3 3 | 1.5200 | 60.90 | 2 | 3.3 | 0.0 | 57.0 | 2.1 |
| −1 2 8 | 1.5158 | 61.08 | 2 | 316.1 | 3.9 | 40.2 | 1.0 |
| 4 1 −2 | 1.5114 | 61.28 | 2 | 452.0 | 7.9 | 104.7 | 7.0 |
| 3 6 0 | 1.4995 | 61.82 | 2 | 318.6 | 3.9 | 29.4 | 0.5 |
| 1 −6 0 | 1.4924 | 62.15 | 2 | 375.4 | 5.3 | 95.8 | 5.8 |
| 4 4 4 | 1.4818 | 62.64 | 2 | 145.3 | 0.8 | 126.3 | 9.9 |
| 4 −1 2 | 1.4793 | 62.76 | 2 | 481.9 | 8.5 | 86.8 | 4.7 |
| −2 3 6 | 1.4731 | 63.06 | 2 | 350.9 | 4.5 | 90.5 | 5.0 |
| 3 2 8 | 1.4597 | 63.70 | 2 | 364.2 | 4.7 | 32.3 | 0.6 |
| −2 5 2 | 1.4548 | 63.94 | 2 | 301.9 | 3.2 | 68.4 | 2.8 |
| 1 6 6 | 1.4441 | 64.47 | 2 | 42.2 | 0.1 | 110.8 | 7.3 |
| 4 5 2 | 1.4426 | 64.55 | 2 | 254.8 | 2.2 | 81.7 | 4.0 |
| −1 4 7 | 1.4421 | 64.57 | 2 | 20.9 | 0.0 | 87.0 | 4.5 |
| 3 0 −6 | 1.4400 | 64.68 | 2 | 565.1 | 11.0 | 178.3 | 18.8 |
| 2 6 6 | 1.4357 | 64.90 | 2 | 35.9 | 0.0 | 86.4 | 4.4 |
| 1 0 −9 | 1.4335 | 65.01 | 2 | 95.2 | 0.3 | 57.8 | 2.0 |
| −1 6 3 | 1.4312 | 65.13 | 2 | 75.6 | 0.2 | 94.0 | 5.2 |
| 4 4 −2 | 1.4247 | 65.46 | 2 | 586.1 | 11.5 | 231.4 | 31.1 |
| 3 4 −5 | 1.4236 | 65.52 | 2 | 6.2 | 0.0 | 98.6 | 5.6 |
| 4 3 −3 | 1.4195 | 65.73 | 2 | 184.2 | 1.1 | 60.2 | 2.1 |
| 0 3 9 | 1.4184 | 65.79 | 2 | 61.7 | 0.1 | 66.5 | 2.6 |
| 4 3 6 | 1.4176 | 65.83 | 2 | 204.3 | 1.4 | 70.2 | 2.8 |
| −3 2 5 | 1.4174 | 65.84 | 2 | 117.6 | 0.5 | 103.8 | 6.2 |
| 4 0 −3 | 1.4141 | 66.01 | 2 | 62.4 | 0.1 | 55.9 | 1.8 |
| 1 −6 3 | 1.4062 | 66.43 | 2 | 41.2 | 0.1 | 112.8 | 7.2 |
| 1 7 4 | 1.3970 | 66.92 | 2 | 311.6 | 3.1 | 49.4 | 1.4 |
| 3 −4 2 | 1.3960 | 66.98 | 2 | 543.8 | 9.5 | 135.2 | 10.3 |
| −3 4 1 | 1.3952 | 67.02 | 2 | 46.3 | 0.1 | 92.5 | 4.8 |
| 1 5 8 | 1.3948 | 67.05 | 2 | 255.5 | 2.1 | 33.0 | 0.6 |
| 3 3 −6 | 1.3947 | 67.05 | 2 | 307.6 | 3.0 | 64.6 | 2.3 |
| 2 7 4 | 1.3927 | 67.16 | 2 | 462.0 | 6.8 | 168.6 | 15.9 |
| 4 −2 1 | 1.3870 | 67.47 | 2 | 115.3 | 0.4 | 55.3 | 1.7 |
| 2 5 8 | 1.3841 | 67.64 | 2 | 498.8 | 7.8 | 175.1 | 17.0 |
| 0 6 6 | 1.3793 | 67.90 | 2 | 392.1 | 4.8 | 103.7 | 5.9 |
| 4 0 6 | 1.3750 | 68.14 | 2 | 544.5 | 9.1 | 173.1 | 16.5 |
| 3 −2 7 | 1.3671 | 68.59 | 2 | 94.2 | 0.3 | 72.0 | 2.8 |
| 0 4 −8 | 1.3627 | 68.84 | 2 | 563.3 | 9.6 | 206.4 | 23.1 |
| 3 7 1 | 1.3600 | 69.00 | 2 | 180.6 | 1.0 | 105.5 | 6.0 |
| 3 −1 8 | 1.3582 | 69.10 | 2 | 238.3 | 1.7 | 31.1 | 0.5 |
| 3 6 6 | 1.3577 | 69.13 | 2 | 219.6 | 1.4 | 70.7 | 2.7 |
| 0 5 −7 | 1.3433 | 69.98 | 2 | 23.1 | 0.0 | 61.8 | 2.0 |

### Limits

As a test, six supercells were drawn from the harmonic phonons' own distribution of displacements, with zero-point motion. This is the rms force that the harmonic constants miss in them, as a share of the whole, at the first of 100, 300 and 600 K where it passes 40%. A large share need not shift an element's mean frequency much.

| T (K) | All atoms of S790 | O | Se | Sr | Cd | Eu |
| --- | --- | --- | --- | --- | --- | --- |
| 300 | 25% | 26% | 22% | 31% | 44% | 30% |

Texture, absorption, anomalous scattering and diffuse scattering are left out. The neutron pattern is the nuclei's alone, with no magnetic lines. Neutrons are strongly absorbed by natural Cd and Eu, and that absorption is left out. With the force constants interpolated between the supercell's own wave vectors, S790 has imaginary modes down to 0.26i THz, which are left out of any sum that meets them. At q = (−1/12, 1/12, 1/6) in the conventional cell's reciprocal axes, interpolation gives 0.26i THz, and a supercell that holds that wave vector gives 0.46 THz. So that mode is an artefact of the interpolation. For Cd in S790 44% of the rms force isn't harmonic at 300 K, so that element's motion is rough from there. No separate long-range electric term is added to the phonons, so the splitting of longitudinal from transverse optical modes is missing at Γ and rough near it.

## Local structure and the atoms' vibrations of polymorph S790

The phonons here are calculated in the learned interatomic potential that was used for the structure search.

Total scattering and X-ray absorption fine structure see distances between atoms, blurred by vibration. Neighbours tend to move together, so the blur is less than their separate motions would give. For two atoms joined by the unit vector d, the mean square relative displacement is σ² = d·U₁·d + d·U₂·d − 2⟨(d·u₁)(d·u₂)⟩, where U is an atom's own mean square displacement and the last term is summed over all the phonons with their phases.

### Polymorph S790

The phonons are the learned potential's, from a supercell of 480 atoms and a mesh of 10×6×4 wave vectors. Distances are those of its static structure, with no thermal expansion.

#### Near contacts

Each row is a set of contacts that symmetry makes equal, in the first shell of its two elements. Two elements are listed if their shortest distance is within 1.25 times the larger of their nearest-neighbour distances. A shell ends at the widest gap in their distances that begins within 1.35 times the shortest. σ² is in Å². The last column is the share of the two atoms' separate motion at 300 K that their moving together removes.

| Pair | Length (Å) | In the primitive cell | σ² at 20 K | σ² at 100 K | σ² at 200 K | σ² at 300 K | σ² at 450 K | σ² at 600 K | Correlation |
| --- | --- | --- | --- | --- | --- | --- | --- | --- | --- |
| Se–O | 1.676 | 1 | 0.0016 | 0.0016 | 0.0016 | 0.0017 | 0.0019 | 0.0021 | 90% |
| Se–O | 1.679 | 1 | 0.0016 | 0.0016 | 0.0016 | 0.0017 | 0.0019 | 0.0022 | 89% |
| Se–O | 1.681 | 1 | 0.0016 | 0.0016 | 0.0016 | 0.0017 | 0.0019 | 0.0022 | 89% |
| Se–O | 1.682 | 1 | 0.0016 | 0.0016 | 0.0016 | 0.0017 | 0.0019 | 0.0023 | 89% |
| Se–O | 1.689 | 1 | 0.0016 | 0.0016 | 0.0017 | 0.0017 | 0.0020 | 0.0023 | 89% |
| Se–O | 1.690 | 1 | 0.0016 | 0.0016 | 0.0017 | 0.0018 | 0.0020 | 0.0023 | 89% |
| Se–O | 1.690 | 1 | 0.0016 | 0.0016 | 0.0017 | 0.0017 | 0.0020 | 0.0023 | 89% |
| Se–O | 1.691 | 1 | 0.0016 | 0.0016 | 0.0017 | 0.0017 | 0.0020 | 0.0023 | 89% |
| Se–O | 1.692 | 1 | 0.0016 | 0.0016 | 0.0017 | 0.0018 | 0.0020 | 0.0024 | 89% |
| Se–O | 1.693 | 1 | 0.0016 | 0.0016 | 0.0017 | 0.0017 | 0.0020 | 0.0023 | 90% |
| Se–O | 1.694 | 1 | 0.0017 | 0.0017 | 0.0017 | 0.0018 | 0.0020 | 0.0024 | 90% |
| Se–O | 1.694 | 1 | 0.0016 | 0.0017 | 0.0017 | 0.0018 | 0.0020 | 0.0024 | 89% |
| Se–O | 1.694 | 1 | 0.0016 | 0.0016 | 0.0017 | 0.0018 | 0.0020 | 0.0023 | 90% |
| Se–O | 1.695 | 1 | 0.0017 | 0.0017 | 0.0017 | 0.0018 | 0.0020 | 0.0024 | 89% |
| Se–O | 1.696 | 1 | 0.0017 | 0.0017 | 0.0017 | 0.0018 | 0.0020 | 0.0024 | 90% |
| Se–O | 1.696 | 1 | 0.0016 | 0.0017 | 0.0017 | 0.0018 | 0.0020 | 0.0023 | 89% |
| Se–O | 1.696 | 1 | 0.0017 | 0.0017 | 0.0017 | 0.0018 | 0.0021 | 0.0024 | 90% |
| Se–O | 1.697 | 1 | 0.0017 | 0.0017 | 0.0017 | 0.0018 | 0.0021 | 0.0024 | 89% |
| Se–O | 1.697 | 1 | 0.0017 | 0.0017 | 0.0017 | 0.0018 | 0.0021 | 0.0024 | 90% |
| Se–O | 1.697 | 1 | 0.0017 | 0.0017 | 0.0017 | 0.0018 | 0.0020 | 0.0024 | 88% |
| Se–O | 1.698 | 1 | 0.0017 | 0.0017 | 0.0017 | 0.0018 | 0.0020 | 0.0024 | 89% |
| Se–O | 1.699 | 1 | 0.0017 | 0.0017 | 0.0017 | 0.0018 | 0.0020 | 0.0024 | 89% |
| Se–O | 1.699 | 1 | 0.0017 | 0.0017 | 0.0017 | 0.0018 | 0.0021 | 0.0024 | 88% |
| Se–O | 1.700 | 1 | 0.0017 | 0.0017 | 0.0017 | 0.0018 | 0.0021 | 0.0024 | 88% |
| Se–O | 1.702 | 1 | 0.0017 | 0.0017 | 0.0017 | 0.0018 | 0.0021 | 0.0025 | 89% |
| Se–O | 1.703 | 1 | 0.0017 | 0.0017 | 0.0017 | 0.0018 | 0.0021 | 0.0025 | 88% |
| Se–O | 1.705 | 1 | 0.0017 | 0.0017 | 0.0018 | 0.0019 | 0.0021 | 0.0025 | 89% |
| Se–O | 1.705 | 1 | 0.0017 | 0.0017 | 0.0018 | 0.0019 | 0.0021 | 0.0025 | 88% |
| Se–O | 1.706 | 1 | 0.0017 | 0.0017 | 0.0018 | 0.0019 | 0.0021 | 0.0025 | 88% |
| Se–O | 1.706 | 1 | 0.0017 | 0.0017 | 0.0018 | 0.0019 | 0.0021 | 0.0025 | 89% |
| Se–O | 1.707 | 1 | 0.0017 | 0.0017 | 0.0018 | 0.0019 | 0.0021 | 0.0025 | 88% |
| Se–O | 1.707 | 1 | 0.0017 | 0.0017 | 0.0018 | 0.0019 | 0.0022 | 0.0025 | 89% |
| Se–O | 1.708 | 1 | 0.0017 | 0.0017 | 0.0018 | 0.0019 | 0.0021 | 0.0025 | 88% |
| Se–O | 1.709 | 1 | 0.0017 | 0.0017 | 0.0018 | 0.0019 | 0.0022 | 0.0026 | 89% |
| Se–O | 1.717 | 1 | 0.0017 | 0.0018 | 0.0018 | 0.0019 | 0.0022 | 0.0026 | 89% |
| Se–O | 1.718 | 1 | 0.0018 | 0.0018 | 0.0018 | 0.0019 | 0.0023 | 0.0027 | 88% |
| Sr–O | 2.432 | 1 | 0.0036 | 0.0038 | 0.0049 | 0.0063 | 0.0087 | 0.0112 | 70% |
| Sr–O | 2.437 | 1 | 0.0036 | 0.0038 | 0.0048 | 0.0062 | 0.0086 | 0.0111 | 71% |
| Sr–O | 2.468 | 1 | 0.0036 | 0.0039 | 0.0050 | 0.0065 | 0.0090 | 0.0117 | 66% |
| Sr–O | 2.486 | 1 | 0.0037 | 0.0040 | 0.0052 | 0.0068 | 0.0095 | 0.0122 | 66% |
| Sr–O | 2.520 | 1 | 0.0041 | 0.0045 | 0.0062 | 0.0082 | 0.0116 | 0.0151 | 54% |
| Sr–O | 2.552 | 1 | 0.0042 | 0.0048 | 0.0066 | 0.0088 | 0.0125 | 0.0162 | 56% |
| Sr–O | 2.558 | 1 | 0.0042 | 0.0049 | 0.0068 | 0.0091 | 0.0129 | 0.0169 | 52% |
| Sr–O | 2.562 | 1 | 0.0043 | 0.0049 | 0.0068 | 0.0092 | 0.0130 | 0.0170 | 55% |
| Sr–O | 2.573 | 1 | 0.0045 | 0.0051 | 0.0072 | 0.0098 | 0.0139 | 0.0182 | 54% |
| Sr–O | 2.579 | 1 | 0.0045 | 0.0054 | 0.0077 | 0.0105 | 0.0151 | 0.0197 | 55% |
| Sr–O | 2.585 | 1 | 0.0046 | 0.0053 | 0.0075 | 0.0102 | 0.0145 | 0.0190 | 52% |
| Sr–O | 2.594 | 1 | 0.0045 | 0.0053 | 0.0076 | 0.0103 | 0.0147 | 0.0192 | 53% |
| Sr–O | 2.598 | 1 | 0.0049 | 0.0057 | 0.0081 | 0.0111 | 0.0158 | 0.0207 | 58% |
| Sr–O | 2.612 | 1 | 0.0050 | 0.0058 | 0.0084 | 0.0115 | 0.0165 | 0.0216 | 50% |
| Sr–O | 2.612 | 1 | 0.0050 | 0.0059 | 0.0084 | 0.0115 | 0.0165 | 0.0216 | 48% |
| Sr–O | 2.621 | 1 | 0.0050 | 0.0059 | 0.0086 | 0.0118 | 0.0168 | 0.0221 | 48% |
| Sr–O | 2.630 | 1 | 0.0054 | 0.0064 | 0.0093 | 0.0128 | 0.0184 | 0.0241 | 44% |
| Sr–O | 2.635 | 1 | 0.0054 | 0.0066 | 0.0098 | 0.0135 | 0.0195 | 0.0256 | 52% |
| Sr–O | 2.649 | 1 | 0.0050 | 0.0059 | 0.0085 | 0.0116 | 0.0166 | 0.0218 | 42% |
| Sr–O | 2.661 | 1 | 0.0057 | 0.0070 | 0.0105 | 0.0146 | 0.0211 | 0.0278 | 38% |
| Sr–O | 2.669 | 1 | 0.0051 | 0.0063 | 0.0094 | 0.0130 | 0.0187 | 0.0246 | 40% |
| Sr–O | 2.669 | 1 | 0.0052 | 0.0065 | 0.0098 | 0.0137 | 0.0197 | 0.0259 | 34% |
| Sr–O | 2.700 | 1 | 0.0054 | 0.0064 | 0.0094 | 0.0130 | 0.0187 | 0.0245 | 34% |
| Sr–O | 2.701 | 1 | 0.0056 | 0.0072 | 0.0111 | 0.0156 | 0.0226 | 0.0297 | 28% |
| Sr–O | 2.740 | 1 | 0.0059 | 0.0080 | 0.0126 | 0.0178 | 0.0259 | 0.0342 | 27% |
| Sr–O | 2.801 | 1 | 0.0063 | 0.0083 | 0.0131 | 0.0185 | 0.0269 | 0.0355 | 20% |
| Sr–O | 2.827 | 1 | 0.0066 | 0.0089 | 0.0143 | 0.0202 | 0.0296 | 0.0390 | 16% |
| Sr–O | 2.842 | 1 | 0.0076 | 0.0118 | 0.0201 | 0.0290 | 0.0427 | 0.0565 | 8% |
| Sr–O | 2.852 | 1 | 0.0069 | 0.0097 | 0.0157 | 0.0225 | 0.0329 | 0.0435 | 10% |
| Sr–O | 2.860 | 1 | 0.0077 | 0.0120 | 0.0205 | 0.0297 | 0.0437 | 0.0579 | 9% |
| Cd–O | 2.220 | 1 | 0.0032 | 0.0034 | 0.0043 | 0.0056 | 0.0076 | 0.0098 | 73% |
| Cd–O | 2.231 | 1 | 0.0033 | 0.0036 | 0.0046 | 0.0060 | 0.0082 | 0.0106 | 73% |
| Cd–O | 2.253 | 1 | 0.0034 | 0.0038 | 0.0049 | 0.0063 | 0.0088 | 0.0114 | 66% |
| Cd–O | 2.270 | 1 | 0.0037 | 0.0040 | 0.0053 | 0.0069 | 0.0096 | 0.0125 | 65% |
| Cd–O | 2.298 | 1 | 0.0038 | 0.0044 | 0.0060 | 0.0080 | 0.0113 | 0.0148 | 63% |
| Cd–O | 2.302 | 1 | 0.0039 | 0.0045 | 0.0062 | 0.0082 | 0.0116 | 0.0152 | 63% |
| Cd–O | 2.325 | 1 | 0.0041 | 0.0049 | 0.0070 | 0.0095 | 0.0136 | 0.0178 | 57% |
| Cd–O | 2.345 | 1 | 0.0043 | 0.0053 | 0.0077 | 0.0105 | 0.0151 | 0.0198 | 51% |
| Cd–O | 2.345 | 1 | 0.0043 | 0.0051 | 0.0074 | 0.0100 | 0.0143 | 0.0187 | 51% |
| Cd–O | 2.365 | 1 | 0.0044 | 0.0056 | 0.0083 | 0.0115 | 0.0165 | 0.0216 | 54% |
| Cd–O | 2.366 | 1 | 0.0044 | 0.0054 | 0.0079 | 0.0109 | 0.0156 | 0.0204 | 46% |
| Cd–O | 2.372 | 1 | 0.0044 | 0.0054 | 0.0078 | 0.0107 | 0.0154 | 0.0201 | 45% |
| Cd–O | 2.373 | 1 | 0.0050 | 0.0061 | 0.0091 | 0.0127 | 0.0183 | 0.0240 | 57% |
| Cd–O | 2.373 | 1 | 0.0044 | 0.0056 | 0.0082 | 0.0113 | 0.0163 | 0.0214 | 51% |
| Cd–O | 2.375 | 1 | 0.0046 | 0.0056 | 0.0083 | 0.0115 | 0.0164 | 0.0216 | 46% |
| Cd–O | 2.377 | 1 | 0.0044 | 0.0056 | 0.0083 | 0.0114 | 0.0164 | 0.0215 | 50% |
| Cd–O | 2.400 | 1 | 0.0047 | 0.0060 | 0.0091 | 0.0127 | 0.0183 | 0.0240 | 45% |
| Cd–O | 2.402 | 1 | 0.0052 | 0.0066 | 0.0100 | 0.0140 | 0.0202 | 0.0266 | 50% |
| Cd–O | 2.408 | 1 | 0.0056 | 0.0073 | 0.0114 | 0.0160 | 0.0232 | 0.0306 | 50% |
| Cd–O | 2.429 | 1 | 0.0058 | 0.0077 | 0.0122 | 0.0172 | 0.0251 | 0.0331 | 47% |
| Cd–O | 2.548 | 1 | 0.0063 | 0.0094 | 0.0156 | 0.0224 | 0.0328 | 0.0434 | 12% |
| Cd–O | 2.551 | 1 | 0.0063 | 0.0096 | 0.0160 | 0.0229 | 0.0337 | 0.0445 | 12% |
| Cd–O | 2.568 | 1 | 0.0066 | 0.0102 | 0.0173 | 0.0248 | 0.0365 | 0.0483 | 8% |
| Cd–O | 2.592 | 1 | 0.0069 | 0.0111 | 0.0189 | 0.0272 | 0.0401 | 0.0531 | 4% |
| Eu–O | 2.501 | 1 | 0.0036 | 0.0041 | 0.0057 | 0.0077 | 0.0109 | 0.0141 | 58% |
| Eu–O | 2.509 | 1 | 0.0036 | 0.0043 | 0.0060 | 0.0080 | 0.0113 | 0.0147 | 58% |
| Eu–O | 2.521 | 1 | 0.0037 | 0.0043 | 0.0060 | 0.0081 | 0.0115 | 0.0149 | 59% |
| Eu–O | 2.552 | 1 | 0.0039 | 0.0046 | 0.0066 | 0.0089 | 0.0127 | 0.0166 | 58% |
| Eu–O | 2.557 | 1 | 0.0039 | 0.0044 | 0.0061 | 0.0083 | 0.0117 | 0.0152 | 58% |
| Eu–O | 2.561 | 1 | 0.0042 | 0.0048 | 0.0066 | 0.0089 | 0.0126 | 0.0164 | 56% |
| Eu–O | 2.564 | 1 | 0.0040 | 0.0048 | 0.0069 | 0.0093 | 0.0133 | 0.0174 | 55% |
| Eu–O | 2.600 | 1 | 0.0042 | 0.0052 | 0.0077 | 0.0106 | 0.0151 | 0.0198 | 53% |
| Eu–O | 2.600 | 1 | 0.0043 | 0.0054 | 0.0079 | 0.0109 | 0.0157 | 0.0206 | 54% |
| Eu–O | 2.621 | 1 | 0.0044 | 0.0053 | 0.0078 | 0.0107 | 0.0153 | 0.0200 | 43% |
| Eu–O | 2.622 | 1 | 0.0049 | 0.0057 | 0.0083 | 0.0113 | 0.0163 | 0.0213 | 47% |
| Eu–O | 2.624 | 1 | 0.0045 | 0.0055 | 0.0079 | 0.0108 | 0.0155 | 0.0204 | 50% |
| Eu–O | 2.631 | 1 | 0.0047 | 0.0056 | 0.0082 | 0.0113 | 0.0162 | 0.0212 | 48% |
| Eu–O | 2.635 | 1 | 0.0046 | 0.0055 | 0.0079 | 0.0108 | 0.0155 | 0.0204 | 45% |
| Eu–O | 2.648 | 1 | 0.0048 | 0.0059 | 0.0087 | 0.0120 | 0.0172 | 0.0226 | 44% |
| Eu–O | 2.650 | 1 | 0.0047 | 0.0057 | 0.0084 | 0.0115 | 0.0165 | 0.0217 | 45% |
| Eu–O | 2.652 | 1 | 0.0048 | 0.0061 | 0.0092 | 0.0128 | 0.0184 | 0.0242 | 42% |
| Eu–O | 2.654 | 1 | 0.0051 | 0.0062 | 0.0092 | 0.0128 | 0.0184 | 0.0242 | 42% |
| Eu–O | 2.658 | 1 | 0.0048 | 0.0058 | 0.0086 | 0.0118 | 0.0170 | 0.0223 | 46% |
| Eu–O | 2.667 | 1 | 0.0052 | 0.0063 | 0.0093 | 0.0130 | 0.0187 | 0.0246 | 42% |
| Eu–O | 2.682 | 1 | 0.0054 | 0.0067 | 0.0101 | 0.0141 | 0.0204 | 0.0268 | 38% |
| Eu–O | 2.683 | 1 | 0.0050 | 0.0063 | 0.0095 | 0.0132 | 0.0191 | 0.0252 | 38% |
| Eu–O | 2.688 | 1 | 0.0049 | 0.0064 | 0.0098 | 0.0137 | 0.0199 | 0.0262 | 34% |
| Eu–O | 2.701 | 1 | 0.0056 | 0.0076 | 0.0121 | 0.0171 | 0.0249 | 0.0328 | 36% |
| Eu–O | 2.705 | 1 | 0.0053 | 0.0070 | 0.0109 | 0.0154 | 0.0224 | 0.0295 | 30% |
| Eu–O | 2.708 | 1 | 0.0049 | 0.0065 | 0.0100 | 0.0140 | 0.0203 | 0.0267 | 36% |
| Eu–O | 2.710 | 1 | 0.0052 | 0.0065 | 0.0098 | 0.0137 | 0.0198 | 0.0260 | 35% |
| Eu–O | 2.723 | 1 | 0.0053 | 0.0066 | 0.0100 | 0.0140 | 0.0202 | 0.0266 | 32% |
| Eu–O | 2.740 | 1 | 0.0053 | 0.0066 | 0.0101 | 0.0140 | 0.0203 | 0.0267 | 32% |
| Eu–O | 2.749 | 1 | 0.0065 | 0.0097 | 0.0161 | 0.0231 | 0.0339 | 0.0449 | 27% |
| Eu–O | 2.781 | 1 | 0.0058 | 0.0086 | 0.0141 | 0.0202 | 0.0295 | 0.0390 | 20% |
| Eu–O | 2.804 | 1 | 0.0058 | 0.0078 | 0.0122 | 0.0173 | 0.0252 | 0.0333 | 21% |

Where a shell is narrow, a measurement sees its thermal σ² and the static variance of its lengths added together. By kind, and split at any gap of over 0.2 Å, these are:

| Pair | Contacts in the primitive cell | Mean length (Å) | Static variance (Å²) | Thermal σ² at 20 K (Å²) | At 300 K | Range of lengths (Å) | Range of σ² at 300 K |
| --- | --- | --- | --- | --- | --- | --- | --- |
| Se–O | 36 | 1.697 | 0.0001 | 0.0017 | 0.0018 | 1.676 to 1.718 | 0.0017 to 0.0019 |
| Sr–O | 30 | 2.634 | 0.0134 | 0.0051 | 0.0131 | 2.432 to 2.860 | 0.0062 to 0.0297 |
| Cd–O | 24 | 2.379 | 0.0099 | 0.0047 | 0.0128 | 2.220 to 2.592 | 0.0056 to 0.0272 |
| Eu–O | 32 | 2.647 | 0.0056 | 0.0048 | 0.0125 | 2.501 to 2.804 | 0.0077 to 0.0231 |

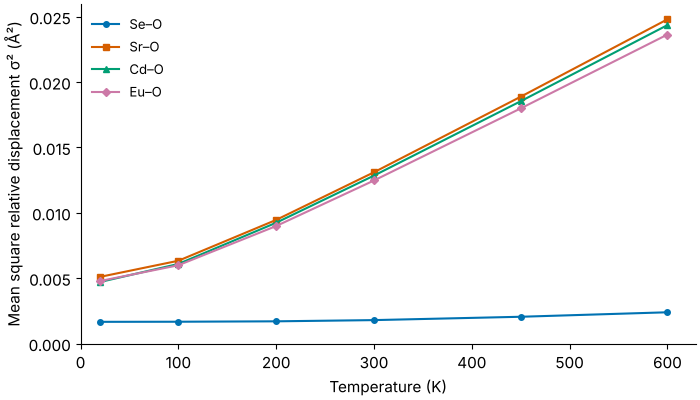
The mean σ² of each kind of near contact in S790. A stiff bond has a small value that rises slowly.

#### Pair distribution

Every pair within 13.5 Å adds a Gaussian of variance σ² at its distance. With ρᵢⱼ(r) the pairs of two elements per Å and per atom, each counted from both of its atoms, ρ the atoms per Å³ and w an element's weight, G(r) = Σ wᵢ·wⱼ·ρᵢⱼ(r)/(⟨w⟩²·r) − 4πr·ρ. Here ρ = 1/14.622. For X-rays w is taken as the atomic number, and for neutrons it is the natural element's scattering length in pymatgen's table. At 300 K, in 1/Å²:

| r (Å) | X-rays | neutrons |
| --- | --- | --- |
| 1.20 | −1.03 | −1.03 |
| 1.30 | −1.12 | −1.12 |
| 1.40 | −1.20 | −1.20 |
| 1.50 | −1.29 | −1.29 |
| 1.60 | −1.05 | −0.75 |
| 1.70 | 2.34 | 5.96 |
| 1.80 | −1.32 | −1.11 |
| 1.90 | −1.63 | −1.63 |
| 2.00 | −1.71 | −1.71 |
| 2.10 | −1.71 | −1.72 |
| 2.20 | −1.42 | −1.49 |
| 2.30 | −1.10 | −1.20 |
| 2.40 | −0.84 | −0.80 |
| 2.50 | −0.25 | 0.35 |
| 2.60 | 0.32 | 2.18 |
| 2.70 | −0.12 | 1.53 |
| 2.80 | −1.10 | −0.20 |
| 2.90 | −1.71 | −0.76 |
| 3.00 | −1.84 | −0.65 |
| 3.10 | −1.52 | −0.18 |
| 3.20 | −0.96 | 0.20 |
| 3.30 | 0.76 | 0.62 |
| 3.40 | 3.88 | 1.35 |
| 3.50 | 5.12 | 1.46 |
| 3.60 | 4.21 | 0.89 |
| 3.70 | 1.98 | 0.03 |
| 3.80 | −0.46 | −0.65 |
| 3.90 | −1.64 | −0.88 |
| 4.00 | −1.34 | −0.81 |
| 4.10 | −0.23 | −0.49 |
| 4.20 | 1.16 | 0.09 |
| 4.30 | 2.22 | 0.78 |
| 4.40 | 2.39 | 1.18 |
| 4.50 | 1.68 | 0.97 |
| 4.60 | 0.46 | 0.33 |
| 4.70 | −0.86 | −0.38 |
| 4.80 | −1.80 | −0.68 |
| 4.90 | −2.21 | −0.67 |
| 5.00 | −2.33 | −0.72 |
| 5.10 | −2.15 | −0.66 |
| 5.20 | −1.55 | −0.33 |
| 5.30 | −0.39 | 0.33 |
| 5.40 | 0.90 | 1.03 |
| 5.50 | 1.00 | 0.91 |
| 5.60 | −0.30 | 0.02 |
| 5.70 | −1.36 | −0.57 |
| 5.80 | −1.50 | −0.61 |
| 5.90 | −1.38 | −0.60 |
| 6.00 | −1.37 | −0.74 |
| 6.10 | −1.18 | −0.89 |
| 6.20 | −0.67 | −0.88 |
| 6.30 | 0.25 | −0.52 |
| 6.40 | 1.74 | 0.34 |
| 6.50 | 2.76 | 1.25 |
| 6.60 | 2.13 | 1.45 |
| 6.70 | 0.92 | 1.03 |
| 6.80 | 0.49 | 0.53 |
| 6.90 | 0.79 | 0.20 |
| 7.00 | 1.45 | 0.21 |
| 7.10 | 1.73 | 0.31 |
| 7.20 | 1.07 | 0.17 |
| 7.30 | 0.27 | −0.05 |
| 7.40 | 0.13 | −0.08 |
| 7.50 | 0.13 | −0.14 |
| 7.60 | −0.17 | −0.35 |
| 7.70 | −0.72 | −0.53 |
| 7.80 | −1.52 | −0.63 |
| 7.90 | −2.32 | −0.66 |
| 8.00 | −2.76 | −0.64 |

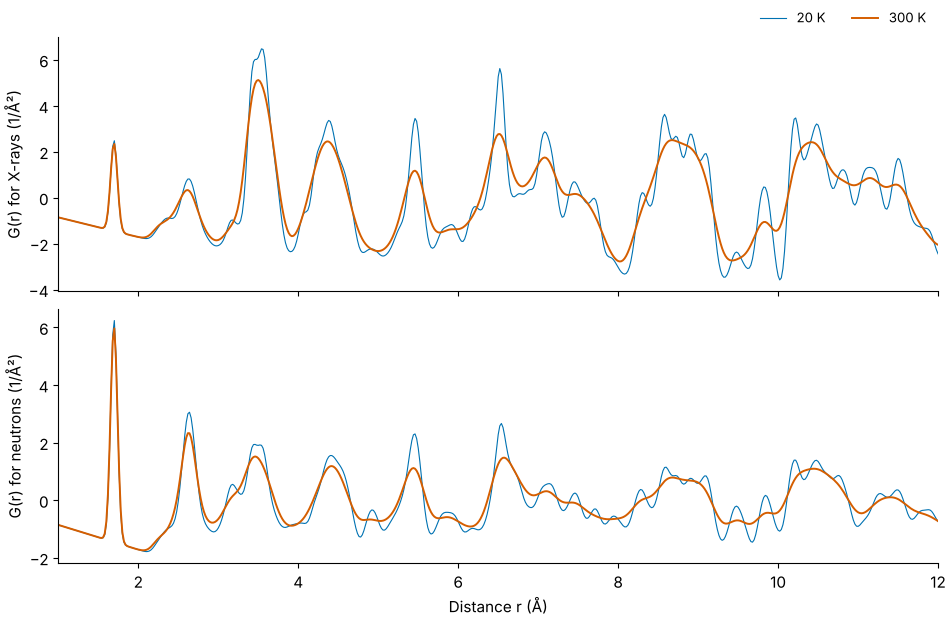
The reduced pair distribution function of S790 at 20 and 300 K, weighted for X-rays and for neutrons. The peaks' widths come from harmonic vibration alone, with no instrument's blur.

#### Kinetic energies and isotopes

An atom's kinetic energy K is half of its share of every mode's energy, and its mean force constant is its mass times its mean square angular frequency. K exceeds the classical 3kT/2 by an amount that, when hot, goes as the force constant over the mass, so among one element's sites the stiffest draws the heavy isotopes most. Modes too soft to count elsewhere are given their classical energy here. For a nominal isotope one unit heavier than the element's mean mass m, whether or not it has one, ln β = (K/kT − 3/2)/(m + 1), to first order in the mass. For the first site below at 300 K that is (52.543/25.852 − 1.5)/(16.00 + 1) = 31.32×10⁻³. Between two phases at equilibrium the difference of their 1000 ln β is the vibrational part of the fractionation, per thousand. In the heaviest elements the nucleus's size matters more.

| Element | Atoms | Nearest neighbour (Å) | K at 20 K (meV) | K at 300 K | K at 600 K | Force constant (N/m) | 1000 ln β at 300 K | At 600 K |
| --- | --- | --- | --- | --- | --- | --- | --- | --- |
| O | 1 | 1.709 | 36.468 | 52.543 | 85.175 | 201 | 31.32 | 8.67 |
| O | 1 | 1.699 | 39.709 | 54.467 | 86.300 | 232 | 35.70 | 9.95 |
| O | 1 | 1.690 | 39.380 | 54.317 | 86.250 | 231 | 35.36 | 9.89 |
| O | 1 | 1.695 | 38.277 | 53.602 | 85.811 | 219 | 33.73 | 9.39 |
| O | 1 | 1.705 | 36.175 | 52.602 | 85.248 | 204 | 31.46 | 8.75 |
| O | 1 | 1.697 | 37.193 | 53.143 | 85.569 | 212 | 32.69 | 9.12 |
| O | 1 | 1.707 | 39.742 | 53.951 | 85.948 | 222 | 34.53 | 9.55 |
| O | 1 | 1.692 | 39.582 | 54.282 | 86.208 | 229 | 35.28 | 9.84 |
| O | 1 | 1.693 | 40.554 | 55.053 | 86.652 | 241 | 37.03 | 10.35 |
| O | 1 | 1.681 | 39.987 | 54.901 | 86.613 | 241 | 36.69 | 10.30 |
| O | 1 | 1.705 | 38.709 | 53.568 | 85.754 | 217 | 33.65 | 9.33 |
| O | 1 | 1.694 | 37.406 | 53.392 | 85.725 | 217 | 33.25 | 9.29 |
| O | 1 | 1.697 | 37.933 | 53.436 | 85.719 | 216 | 33.36 | 9.29 |
| O | 1 | 1.694 | 39.241 | 54.091 | 86.097 | 226 | 34.85 | 9.72 |
| O | 1 | 1.690 | 39.496 | 54.292 | 86.230 | 230 | 35.30 | 9.87 |
| O | 1 | 1.706 | 39.418 | 53.807 | 85.870 | 220 | 34.20 | 9.46 |
| O | 1 | 1.689 | 38.622 | 53.938 | 86.039 | 225 | 34.50 | 9.65 |
| O | 1 | 1.706 | 38.722 | 53.610 | 85.777 | 217 | 33.75 | 9.35 |
| O | 1 | 1.708 | 39.351 | 53.761 | 85.840 | 219 | 34.10 | 9.43 |
| O | 1 | 1.699 | 39.165 | 53.900 | 85.962 | 222 | 34.41 | 9.56 |
| O | 1 | 1.718 | 38.478 | 53.312 | 85.579 | 212 | 33.07 | 9.13 |
| O | 1 | 1.698 | 40.238 | 54.419 | 86.248 | 230 | 35.59 | 9.89 |
| O | 1 | 1.691 | 39.808 | 54.432 | 86.304 | 232 | 35.62 | 9.95 |
| O | 1 | 1.696 | 38.678 | 53.861 | 85.967 | 223 | 34.32 | 9.57 |
| O | 1 | 1.707 | 36.566 | 52.692 | 85.274 | 204 | 31.66 | 8.78 |
| O | 1 | 1.682 | 40.261 | 55.149 | 86.752 | 245 | 37.25 | 10.46 |
| O | 1 | 1.696 | 40.529 | 54.609 | 86.363 | 233 | 36.02 | 10.02 |
| O | 1 | 1.700 | 38.863 | 53.790 | 85.902 | 221 | 34.16 | 9.50 |
| O | 1 | 1.697 | 37.526 | 53.315 | 85.670 | 215 | 33.08 | 9.23 |
| O | 1 | 1.694 | 39.424 | 54.232 | 86.177 | 229 | 35.17 | 9.81 |
| O | 1 | 1.703 | 39.415 | 53.943 | 85.967 | 222 | 34.51 | 9.57 |
| O | 1 | 1.679 | 40.669 | 55.385 | 86.898 | 249 | 37.79 | 10.63 |
| O | 1 | 1.717 | 39.368 | 53.744 | 85.814 | 218 | 34.06 | 9.40 |
| O | 1 | 1.676 | 40.565 | 55.238 | 86.812 | 246 | 37.45 | 10.53 |
| O | 1 | 1.702 | 38.630 | 53.650 | 85.819 | 219 | 33.84 | 9.40 |
| O | 1 | 1.696 | 37.741 | 53.454 | 85.745 | 217 | 33.40 | 9.32 |
| Se | 1 | 1.681 | 25.018 | 47.215 | 82.257 | 615 | 4.08 | 1.14 |
| Se | 1 | 1.682 | 24.951 | 47.174 | 82.226 | 610 | 4.06 | 1.13 |
| Se | 1 | 1.690 | 25.059 | 47.077 | 82.160 | 601 | 4.01 | 1.11 |
| Se | 1 | 1.694 | 24.997 | 47.023 | 82.124 | 596 | 3.99 | 1.10 |
| Se | 1 | 1.690 | 25.119 | 47.181 | 82.227 | 610 | 4.06 | 1.13 |
| Se | 1 | 1.697 | 24.809 | 47.049 | 82.151 | 600 | 4.00 | 1.11 |
| Se | 1 | 1.691 | 25.183 | 47.224 | 82.254 | 614 | 4.09 | 1.14 |
| Se | 1 | 1.692 | 25.087 | 47.163 | 82.214 | 608 | 4.06 | 1.13 |
| Se | 1 | 1.676 | 25.026 | 47.168 | 82.224 | 610 | 4.06 | 1.13 |
| Se | 1 | 1.679 | 24.958 | 47.192 | 82.239 | 612 | 4.07 | 1.13 |
| Se | 1 | 1.689 | 24.854 | 47.018 | 82.128 | 597 | 3.99 | 1.11 |
| Se | 1 | 1.696 | 24.975 | 47.112 | 82.183 | 604 | 4.03 | 1.12 |
| Sr | 1 | 2.558 | 11.509 | 40.085 | 78.218 | 92 | 0.57 | 0.14 |
| Sr | 1 | 2.520 | 12.028 | 40.202 | 78.277 | 101 | 0.62 | 0.16 |
| Sr | 1 | 2.432 | 12.565 | 40.425 | 78.393 | 117 | 0.72 | 0.18 |
| Sr | 1 | 2.437 | 12.496 | 40.412 | 78.386 | 116 | 0.71 | 0.18 |
| Cd | 1 | 2.231 | 10.061 | 39.881 | 78.116 | 100 | 0.38 | 0.10 |
| Cd | 1 | 2.220 | 10.116 | 39.913 | 78.133 | 103 | 0.39 | 0.10 |
| Cd | 1 | 2.253 | 10.081 | 39.875 | 78.113 | 100 | 0.37 | 0.09 |
| Cd | 1 | 2.270 | 9.783 | 39.812 | 78.081 | 94 | 0.35 | 0.09 |
| Eu | 1 | 2.552 | 9.266 | 39.647 | 77.995 | 106 | 0.22 | 0.06 |
| Eu | 1 | 2.501 | 9.159 | 39.626 | 77.985 | 104 | 0.21 | 0.05 |
| Eu | 1 | 2.509 | 9.014 | 39.615 | 77.979 | 102 | 0.21 | 0.05 |
| Eu | 1 | 2.521 | 9.207 | 39.642 | 77.993 | 106 | 0.22 | 0.06 |

### Limits

As a test, six supercells were drawn from the harmonic phonons' own distribution of displacements, with zero-point motion. This is the rms force that the harmonic constants miss in them, as a share of the whole, at the first of 100, 300 and 600 K where it passes 40%. A large share need not shift an element's mean frequency much.

| T (K) | All atoms of S790 | O | Se | Sr | Cd | Eu |
| --- | --- | --- | --- | --- | --- | --- |
| 300 | 25% | 26% | 22% | 31% | 44% | 30% |

The motion is harmonic, so the peaks are symmetric. These values have no error bar of their own. With the force constants interpolated between the supercell's own wave vectors, S790 has imaginary modes down to 0.26i THz, which are left out of any sum that meets them. At q = (−1/12, 1/12, 1/6) in the conventional cell's reciprocal axes, interpolation gives 0.26i THz, and a supercell that holds that wave vector gives 0.46 THz. So that mode is an artefact of the interpolation. The potential has no spins, so magnetic order, its heat capacity and its coupling to the lattice are left out. For Cd in S790 44% of the rms force isn't harmonic at 300 K, so that element's motion is rough from there. No separate long-range electric term is added to the phonons, so the splitting of longitudinal from transverse optical modes is missing at Γ and rough near it. Neutrons are strongly absorbed by natural Cd and Eu, and that absorption is left out.
